# Simulated properties of Cs8Na8LiGaCuAgCl20, polymorph F2 (part 3 of 3)

The nominal charges in Cs8Na8LiGaCuAgCl20 are Cs +1, Na +1, Li +1, Ga +1, Cu +1, Ag +1 and Cl -1. A structure search gave the polymorphs and their orderings their names. “The learned potential” is the interatomic potential of that search. PET-MAD and PET-OMat are open learned potentials, and are named wherever they're used. These logs supplement a report on the compound, whose other calculations supply the inputs that aren't derived here.

F2-1, one ordering of polymorph F2, as relaxed in r²SCAN+rVV10 with no U, in fractional coordinates:
P1; a 9.187, b 10.240, c 13.170, α 101.4, β 106.6, γ 91.7
Cs 0.289 0.607 0.021
Cs 0.790 0.686 0.747
Cs 0.302 0.338 0.254
Cs 0.805 0.481 0.024
Cs 0.207 0.061 0.503
Cs 0.705 0.176 0.236
Cs 0.260 0.857 0.786
Cs 0.734 0.880 0.467
Na 0.399 0.428 0.749
Na 0.999 0.044 0.992
Na 0.287 0.927 0.209
Na 0.617 0.312 0.533
Na 0.009 0.462 0.519
Na 0.400 0.638 0.500
Na 0.635 0.094 0.773
Na 0.000 0.265 0.752
Li 0.325 0.217 0.967
Ga 0.019 0.691 0.315
Cu 0.633 0.854 0.024
Ag 0.901 0.839 0.193
Cl 0.113 0.519 0.744
Cl 0.987 0.779 0.015
Cl 0.693 0.343 0.749
Cl 0.540 0.665 0.887
Cl 0.314 0.031 0.044
Cl 0.088 0.303 0.979
Cl 0.976 0.459 0.295
Cl 0.690 0.034 0.969
Cl 0.511 0.375 0.086
Cl 0.286 0.697 0.302
Cl 0.047 0.074 0.229
Cl 0.892 0.217 0.523
Cl 0.600 0.827 0.179
Cl 0.476 0.096 0.382
Cl 0.321 0.403 0.533
Cl 0.094 0.725 0.510
Cl 0.918 0.006 0.758
Cl 0.670 0.538 0.470
Cl 0.498 0.874 0.627
Cl 0.325 0.189 0.784
Cs has 6 to 9 Cl at 3.25–3.94 Å; Na has 5 or 6 Cl at 2.63–3.18 Å (uncounted ones from 3.26); Li has 4 Cl at 2.30–2.41 Å; Ga has 3 Cl at 2.36–2.51 Å; Cu has 3 Cl at 2.21–2.32 Å; Ag has 3 Cl at 2.61–2.72 Å; Ga–Ag contacts of 2.47 Å.
By those neighbours, the Cs polyhedra share corners, edges and faces with one another and form a three-dimensional network; the Na polyhedra share corners and edges with one another and form a three-dimensional network; no two Li share an anion; no two Ga share an anion; no two Cu share an anion; no two Ag share an anion. All the bonds between cations and anions together form a three-dimensional network.

A calculation below may use another cell or other axes, or relax the structure again.

## Dopants and hydrogen in polymorph F2 of Cs₈Na₈LiGaCuAgCl₂₀

### The set-up

A dopant is useful if it takes a site as an ion of another charge, and leaves its spare electron or hole in a band. For each of the crystal's ions, the ion of one charge more or less that is nearest to it in tabulated radius, from a list of common dopants, was tried where one was near enough. The table has no radius for Ga at +1, so the mean over that element's other charges stood in, and its dopants may fit poorly. Hydrogen, which gets into most crystals, was put between the sites.

The supercell of 80 atoms, the settings of VASP's r²SCAN+rVV10, the formation energy and the crystal's chemical potentials are those of the native point defects. There the perfect cell's energy was −922.7511 eV, and HSE06's band edges gave E_v = −0.007 eV and a gap of 4.41 eV.

### The dopants' chemical potentials

Each dopant is as rich as it can be without forming its pure element, or one of a few of its binaries with the crystal's elements. Unlike the crystal's own competing phases, these keep their calculated energies. Its other compounds weren't calculated, and any that form first would raise its formation energy, so these values favour dissolving it. The transition levels don't depend on that. A substitute was tried ionised and neutral, and with one more carrier if the neutral one kept its first, since two carriers together can be cheaper than one.

VASP's last line for each pure dopant is this, with the cell that it's for.

```
Ca1     1 F= -.67532864E+01 E0= -.67508473E+01  d E =-.487821E-02
Zn2     1 F= -.17116649E+02 E0= -.17116188E+02  d E =-.922897E-03
S32     1 F= -.25202777E+03 E0= -.25202777E+03  d E =-.457657E-12
Sr1     1 F= -.14836119E+02 E0= -.14831799E+02  d E =-.864043E-02
Mg2     1 F= -.80571146E+01 E0= -.80553713E+01  d E =-.348669E-02
H2      1 F= -.67942095E+01 E0= -.67942095E+01  d E =-.125739E-33
```

So for each atom they have −6.7508 eV for Ca, −8.5581 eV for Zn, −7.8759 eV for S, −14.8318 eV for Sr, −4.0277 eV for Mg and −3.3971 eV for H.

For the binaries it printed these.

```
Ca2Cl4      1 F= -.53142419E+02 E0= -.53142419E+02  d E =-.490418E-52
Zn2Cl4      1 F= -.48504291E+02 E0= -.48504291E+02  d E =-.455458E-15
Cs2S1       1 F= -.60740011E+02 E0= -.60740011E+02  d E =-.258846E-11
Cs2S2       1 F= -.69410758E+02 E0= -.69410758E+02  d E =-.231664E-21
Cs4S6       1 F= -.15558755E+03 E0= -.15558755E+03  d E =-.844362E-24
Na2S1       1 F= -.18264847E+02 E0= -.18264847E+02  d E =-.505576E-15
Na4S4       1 F= -.52748846E+02 E0= -.52748846E+02  d E =-.160614E-51
Li2S1       1 F= -.17020667E+02 E0= -.17020667E+02  d E =-.750138E-12
Ga4S4       1 F= -.81721142E+02 E0= -.81721142E+02  d E =-.357081E-21
Ga4S6       1 F= -.99396472E+02 E0= -.99396472E+02  d E =-.236565E-22
Cu8S4       1 F= -.11821343E+03 E0= -.11821343E+03  d E =-.236429E-29
Cu6S6       1 F= -.11386533E+03 E0= -.11385589E+03  d E =-.188833E-01
Cu4S8       1 F= -.10768544E+03 E0= -.10766693E+03  d E =-.370311E-01
Ag8S4       1 F= -.20108431E+03 E0= -.20108431E+03  d E =-.111603E-21
Cl8Sr4      1 F= -.14022591E+03 E0= -.14022591E+03  d E =-.256451E-18
Mg1Cl2      1 F= -.22166382E+02 E0= -.22166382E+02  d E =-.103048E-20
Cs1H1       1 F= -.28545741E+02 E0= -.28545741E+02  d E =-.569579E-26
Na1H1       1 F= -.73038129E+01 E0= -.73038129E+01  d E =-.294112E-77
Li1H1       1 F= -.66801921E+01 E0= -.66801921E+01  d E =-.100035E-18
H2Cl2       1 F= -.20805412E+02 E0= -.20805412E+02  d E =-.170802E-24
```

A binary D_m X_n with a formation energy ΔH from the pure elements allows at most Δμ(D) = (ΔH − n Δμ(X))/m.

| Binary | ΔH (eV for its formula) | Most Δμ of the dopant, Cl-rich (eV) | Most Δμ of the dopant, Cl-poor (eV) |
|---|---|---|---|
| CaCl₂ | −7.92 | −5.78 | −4.60 |
| ZnCl₂ | −3.80 | −1.65 | −0.48 |
| Cs₂S | −3.74 | 2.67 | 1.49 |
| CsS | −2.27 | 0.94 | 0.35 |
| Cs₂S₃ | −5.04 | 0.46 | 0.06 |
| Na₂S | −3.84 | 1.88 | 0.71 |
| NaS | −2.04 | 0.83 | 0.24 |
| Li₂S | −4.50 | 1.08 | −0.09 |
| GaS | −1.52 | 0.65 | −1.11 |
| Ga₂S₃ | −4.01 | 0.11 | −1.06 |
| Cu₂S | −0.60 | −0.76 | −0.76 |
| CuS | −0.56 | −0.64 | −0.64 |
| CuS₂ | −0.63 | −0.35 | −0.35 |
| Ag₂S | −0.31 | −0.47 | −0.47 |
| SrCl₂ | −8.33 | −6.18 | −5.01 |
| MgCl₂ | −6.24 | −4.10 | −2.92 |
| CsH | −0.59 | 2.62 | 2.03 |
| NaH | −0.63 | 2.23 | 1.64 |
| LiH | −0.96 | 1.83 | 1.24 |
| HCl | −1.06 | 0.01 | 0.60 |

The lowest limit counts, and the pure element's is 0.

| Dopant | Δμ, Cl-rich (eV) | Δμ, Cl-poor (eV) |
|---|---|---|
| Ca | −5.78, by CaCl₂ | −4.60, by CaCl₂ |
| Zn | −1.65, by ZnCl₂ | −0.48, by ZnCl₂ |
| S | −0.76, by Cu₂S | −1.11, by GaS |
| Sr | −6.18, by SrCl₂ | −5.01, by SrCl₂ |
| Mg | −4.10, by MgCl₂ | −2.92, by MgCl₂ |
| H | 0.00, by H | 0.00, by H |

### Choosing each dopant's site

Each was first relaxed on every distinct site, neutral, in the potential PET-MAD, which returned these energies in eV. A star marks a relaxation that hadn't ended. An element's distinct sites are numbered, and so are the voids between the atoms, the widest first.

| Dopant | Sites |
|---|---|
| Ca-on-Na substitute | Na1 −296.720; Na2 −297.132; Na3 −296.792; Na4 −296.813; Na5 −296.973; Na6 −296.576; Na7 −296.785; Na8 −297.151 |
| Zn-on-Li substitute | Li1 −292.091 |
| S-on-Cl substitute | Cl1 −294.082; Cl2 −295.350; Cl3 −294.237; Cl4 −294.824; Cl5 −294.823; Cl6 −294.077; Cl7 −295.340; Cl8 −294.822; Cl9 −293.766; Cl10 −295.519; Cl11 −294.774; Cl12 −294.016; Cl13 −295.583; Cl14 −293.997; Cl15 −294.230; Cl16 −295.502; Cl17 −294.019; Cl18 −294.144; Cl19 −294.021; Cl20 −294.238 |
| Sr-on-Ag substitute | Ag1 −296.375 |
| Zn-on-Cu substitute | Cu1 −292.303 |
| Mg-on-Ga substitute | Ga1 −293.747 |
| H interstitial | void 1 −297.250; void 2 −295.439*; void 3 −295.625; void 4 −295.494; void 5 −297.042; void 6 −297.484*; void 7 −295.469; void 8 −295.541 |

Together these 40 relaxations took 1 min of wall time on 60 CPU cores.

### The dopants, one by one

Each cell's orbitals, correction and error bar are found as for the native defects.

#### The Ca-on-Na substitute, on site Na8

##### Charge +1

VASP printed this energy after each step of the relaxation, in eV, and then these last iterations.

```
   1 F= -.92979685E+03 E0= -.92979685E+03  d E =-.294542E-49
   1 F= -.93013485E+03 E0= -.93013485E+03  d E =-.930135E+03
   2 F= -.93018732E+03 E0= -.93018732E+03  d E =-.930187E+03
   3 F= -.93021737E+03 E0= -.93021737E+03  d E =-.930217E+03
   4 F= -.93022749E+03 E0= -.93022749E+03  d E =-.930227E+03
   5 F= -.93023479E+03 E0= -.93023479E+03  d E =-.930235E+03
   6 F= -.93023822E+03 E0= -.93023822E+03  d E =-.930238E+03
   7 F= -.93024158E+03 E0= -.93024158E+03  d E =-.930242E+03
   8 F= -.93024182E+03 E0= -.93024182E+03  d E =-.930242E+03
   9 F= -.93024334E+03 E0= -.93024334E+03  d E =-.930243E+03
   1 F= -.93024305E+03 E0= -.93024305E+03  d E =-.488046E-52
   1 F= -.93024392E+03 E0= -.93024392E+03  d E =-.552301E-53
   1 F= -.93023697E+03 E0= -.93023697E+03  d E =-.175040E-15
   1 F= -.93024558E+03 E0= -.93024558E+03  d E =-.314371E-11

       N       E                     dE             d eps       ncg     rms          rms(c)
...
DAV:   8    -0.930246291507E+03    0.24745E-02   -0.10295E-02   880   0.258E-01    0.554E-01
DAV:   9    -0.930246164069E+03    0.12744E-03   -0.11376E-02   688   0.166E-01    0.174E-01
DAV:  10    -0.930245891039E+03    0.27303E-03   -0.93888E-04   592   0.905E-02    0.879E-02
DAV:  11    -0.930245545617E+03    0.34542E-03   -0.23955E-03   808   0.165E-01    0.775E-02
DAV:  12    -0.930245717226E+03   -0.17161E-03   -0.19324E-03   728   0.750E-02    0.151E-01
DAV:  13    -0.930245575725E+03    0.14150E-03   -0.16823E-04   392   0.422E-02
   1 F= -.93024558E+03 E0= -.93024558E+03  d E =-.314371E-11

  free  energy   TOTEN  =      -930.24557572 eV
  energy  without entropy=     -930.24557572  energy(sigma->0) =     -930.24557572
```

At this charge every ion could keep its nominal one. It started from the perfect crystal's positions, slightly shaken. In 14 steps F fell by 0.45 eV, E0 ended at −930.2456 eV, and the largest force ended at 0.038 eV/Å. Its electrons are even in number, and this run had no unpaired spins. The relaxation and the second sampling of k took 24 min of wall time on 16 CPU cores.

Its atoms are Li 1 to 2, Na 3 to 17, Cl 18 to 57, Ca 58, Cu 59 to 60, Ga 61 to 62, Ag 63 to 64 and Cs 65 to 80. These are the relaxed atoms nearest to the defect, and any others that moved far.

| Atom | From the defect (Å) | Offset x, y, z (Å) | Moved (Å) |
|---|---|---|---|
| Ca58 (the defect's) | 0.00 | 0.00 0.00 0.00 | 0.03 |
| Cl54 | 2.70 | −0.73 −2.60 0.08 | 0.05 |
| Cl49 | 2.74 | −0.13 0.12 −2.74 | 0.09 |
| Cl18 | 2.74 | 0.97 2.57 −0.09 | 0.10 |
| Cl23 | 2.75 | −0.04 −0.15 2.74 | 0.07 |
| Cl40 | 2.79 | −2.67 0.80 0.00 | 0.15 |
| Cl37 | 2.79 | 2.65 −0.81 0.30 | 0.26 |
| Li1 | 3.63 | 2.24 −1.06 2.66 | 0.03 |
| Na16 | 3.95 | −3.51 −1.77 0.34 | 0.13 |
| Na13 | 4.02 | −2.76 1.12 −2.69 | 0.06 |
| Na3 | 4.05 | 3.69 1.67 −0.06 | 0.06 |
| Na7 | 4.09 | 0.90 2.69 −2.95 | 0.07 |
| Na11 | 4.31 | −0.85 −2.91 3.06 | 0.10 |
| Cs69 | 4.54 | 2.91 −1.47 −3.16 | 0.08 |

VASP's levels round the last filled one were these, in eV.

```
 k-point     1 :       0.2300   -0.1880    0.2080
  band No.  band energies     occupation
    300       0.6118      2.00000
    301       0.6529      2.00000
    302       0.9678      2.00000
    303       0.9933      2.00000
    304       1.0762      2.00000
    305       1.1032      2.00000
    306       4.2204      0.00000
    307       4.2740      0.00000
    308       4.5933      0.00000
    309       4.6249      0.00000
    310       4.8640      0.00000
    311       4.9053      0.00000
```

The mean potential at the atoms differs from the perfect cell's so that −0.038 eV is added to each, and the perfect cell's highest filled level, 0.977 eV, is taken away. The shares are from VASP's projections on the atoms.

| Band | Level (eV) | Filling | Atoms spanned | Largest shares |
|---|---|---|---|---|
| 305 | 0.09 | 1.00 | 1.4 | Cu60 85%, Cl21 5%, Cl50 4% |
| 306 | 3.20 | 0.00 | 10.6 | Ag63 18%, Ga62 16%, Ag64 11% |

VASP's potentials at the atoms were these, in eV.

```
       1 -29.6042       2 -29.3502       3 -52.3522       4 -51.9628       5 -52.4331
       6 -51.9797       7 -52.4036       8 -52.3346       9 -52.1865      10 -52.2982
      11 -52.0877      12 -52.4170      13 -52.1816      14 -52.2166      15 -52.4176
      16 -52.2768      17 -51.9662      18 -97.2042      19 -96.8882      20 -96.9023
      21 -97.1942      22 -96.6024      23 -97.2615      24 -97.5786      25 -97.1590
      26 -96.3550      27 -97.5727      28 -96.9347      29 -96.5293      30 -97.4548
      31 -96.6024      32 -96.8388      33 -97.7130      34 -96.5162      35 -96.5438
      36 -96.6762      37 -97.3882      38 -96.6551      39 -96.8879      40 -97.4153
      41 -97.2194      42 -96.7350      43 -96.6429      44 -97.5580      45 -97.1438
      46 -96.4914      47 -97.6054      48 -96.9181      49 -97.1790      50 -97.3972
      51 -96.6566      52 -96.9002      53 -97.7199      54 -97.0436      55 -96.6262
      56 -96.7385      57 -96.9128      58 -51.8865      59 -73.5762      60 -73.5572
      61 -73.5377      62 -73.5741      63 -81.6943      64 -81.6571      65 -54.6310
      66 -54.7060      67 -54.6227      68 -54.7219      69 -54.8045      70 -54.4541
      71 -54.7260      72 -54.8852      73 -54.7455      74 -54.7402      75 -54.7633
      76 -54.6204      77 -54.7242      78 -54.5983      79 -54.8125      80 -54.8095
```

The point-charge model gives +0.249 eV for the images. Beyond 6.78 Å the 37 far atoms' potentials differ from the model's by −0.031 V, with a scatter of 0.020 V. So E_corr = 0.249 − (+1)(−0.031) = +0.280 eV.

E_defect − E_perfect = −930.2456 − (−922.7511) = −7.495 eV.

With the second sampling of k the same atoms gave this.

```
   1 F= -.93024944E+03 E0= -.93024944E+03  d E =-.324058E-62
```

There the difference is −930.2494 − (−922.7549) = −7.495 eV. The error bar is √(0.000² + 0.020² + 0.001²), which is rounded to 0.02 eV.

Against the pure elements, with E_F = 0, E_f = −7.495 + (0.280) + (−3.274) − (−6.751) + (+1)(−0.007) = −3.74 ± 0.02 eV. It becomes −3.74 + (−2.86) − (−5.78) = −0.83 eV when Cl-rich and −3.74 + (−2.27) − (−4.60) = −1.42 eV when Cl-poor.

##### Charge 0

VASP printed this energy after each step of the relaxation, in eV, and then these last iterations.

```
   1 F= -.92570117E+03 E0= -.92569678E+03  d E =-.878692E-02  mag=    -0.9989
   1 F= -.92617040E+03 E0= -.92616958E+03  d E =-.926170E+03  mag=    -1.0001
   2 F= -.92627254E+03 E0= -.92627195E+03  d E =-.926273E+03  mag=    -1.0000
   3 F= -.92635852E+03 E0= -.92635837E+03  d E =-.926359E+03  mag=    -0.9999
   4 F= -.92638434E+03 E0= -.92638434E+03  d E =-.926384E+03  mag=    -1.0000
   5 F= -.92650678E+03 E0= -.92650678E+03  d E =-.926507E+03  mag=    -1.0000
   6 F= -.92657600E+03 E0= -.92657600E+03  d E =-.926576E+03  mag=    -1.0000
   7 F= -.92664508E+03 E0= -.92664508E+03  d E =-.926645E+03  mag=    -1.0000
   8 F= -.92667075E+03 E0= -.92667075E+03  d E =-.926671E+03  mag=    -1.0000
   9 F= -.92668277E+03 E0= -.92668277E+03  d E =-.926683E+03  mag=    -1.0000
  10 F= -.92669072E+03 E0= -.92669072E+03  d E =-.926691E+03  mag=    -1.0001
  11 F= -.92669537E+03 E0= -.92669537E+03  d E =-.926695E+03  mag=    -0.9999
  12 F= -.92669279E+03 E0= -.92669279E+03  d E =-.926693E+03  mag=    -1.0000
  13 F= -.92670061E+03 E0= -.92670061E+03  d E =-.926701E+03  mag=    -1.0000
  14 F= -.92670263E+03 E0= -.92670263E+03  d E =-.926703E+03  mag=    -1.0000
   1 F= -.92670531E+03 E0= -.92670531E+03  d E =-.157410E-11  mag=    -1.0000

       N       E                     dE             d eps       ncg     rms          rms(c)
...
DAV:   5    -0.926709022673E+03    0.43970E-03   -0.16279E-02  1704   0.355E-01    0.535E-01
DAV:   6    -0.926707459973E+03    0.15627E-02   -0.27269E-03  1424   0.236E-01    0.251E-01
DAV:   7    -0.926705896016E+03    0.15640E-02   -0.35412E-03  1520   0.218E-01    0.130E-01
DAV:   8    -0.926705520875E+03    0.37514E-03   -0.21982E-03  1616   0.138E-01    0.197E-01
DAV:   9    -0.926705464671E+03    0.56203E-04   -0.16958E-03  1464   0.817E-02    0.953E-02
DAV:  10    -0.926705314050E+03    0.15062E-03   -0.22371E-04   808   0.598E-02
   1 F= -.92670531E+03 E0= -.92670531E+03  d E =-.157410E-11  mag=    -1.0000

  free  energy   TOTEN  =      -926.70531405 eV
  energy  without entropy=     -926.70531405  energy(sigma->0) =     -926.70531405
```

It has 1 electron more than the nominal charges would give. It started from PET-MAD's structure, with the bonds round one or two ions bent to hold the extra charge, slightly shaken. In 16 steps F fell by 1.00 eV, E0 ended at −926.7053 eV, and the largest force ended at 0.033 eV/Å. The cell's moment is −1.00 μB. The relaxation and the second sampling of k took 51 min of wall time on 16 CPU cores.

Its atoms are Li 1 to 2, Na 3 to 17, Cl 18 to 57, Ca 58, Cu 59 to 60, Ga 61 to 62, Ag 63 to 64 and Cs 65 to 80. These are the relaxed atoms nearest to the defect, and any others that moved far or hold much spin, with the moments that VASP found in their spheres.

| Atom | From the defect (Å) | Offset x, y, z (Å) | Moved (Å) | Moment (μB) |
|---|---|---|---|---|
| Ca58 (the defect's) | 0.00 | 0.00 0.00 0.00 | 0.03 | 0.00 |
| Cl54 | 2.69 | −0.75 −2.59 0.12 | 0.10 | 0.00 |
| Cl18 | 2.73 | 0.97 2.55 −0.10 | 0.10 | 0.00 |
| Cl49 | 2.74 | −0.15 0.08 −2.73 | 0.12 | 0.00 |
| Cl23 | 2.75 | 0.01 −0.11 2.74 | 0.10 | 0.00 |
| Cl40 | 2.79 | −2.68 0.79 0.02 | 0.15 | 0.00 |
| Cl37 | 2.80 | 2.66 −0.82 0.31 | 0.25 | 0.00 |
| Li1 | 3.64 | 2.26 −1.06 2.65 | 0.04 | 0.00 |
| Na16 | 3.97 | −3.54 −1.79 0.29 | 0.16 | 0.00 |
| Na13 | 4.02 | −2.80 1.10 −2.66 | 0.11 | 0.00 |
| Na3 | 4.05 | 3.70 1.66 −0.11 | 0.05 | 0.00 |
| Na7 | 4.06 | 0.81 2.67 −2.95 | 0.10 | 0.00 |
| Na11 | 4.26 | −0.85 −2.85 3.06 | 0.11 | 0.00 |
| Cs69 | 4.57 | 2.89 −1.53 −3.20 | 0.13 | 0.00 |
| Cl19 | 5.59 | −0.78 4.61 3.06 | 0.45 | −0.03 |
| Cl53 | 5.78 | 1.63 −4.88 −2.64 | 0.44 | −0.04 |
| Ga62 | 7.26 | 2.04 −4.52 −5.30 | 0.24 | −0.14 |
| Cl47 | 7.43 | 0.85 3.02 6.73 | 0.34 | −0.03 |
| Ag63 | 7.52 | −2.51 4.76 5.26 | 0.23 | −0.16 |
| Cu59 | 7.70 | −4.50 5.11 3.59 | 0.32 | −0.09 |
| Cl30 | 7.86 | −1.92 −2.98 −7.01 | 0.48 | −0.04 |

VASP's levels round the last filled one were these, in eV.

```
 spin component 1
 k-point     1 :       0.2300   -0.1880    0.2080
  band No.  band energies     occupation
    300       0.6978      1.00000
    301       0.7315      1.00000
    302       0.9845      1.00000
    303       1.0580      1.00000
    304       1.0722      1.00000
    305       1.2008      1.00000
    306       3.5549      0.00000
    307       4.2397      0.00000
    308       4.5199      0.00000
    309       4.5600      0.00000
    310       4.7795      0.00000
    311       4.9128      0.00000
 spin component 2
 k-point     1 :       0.2300   -0.1880    0.2080
  band No.  band energies     occupation
    301       0.6926      1.00000
    302       0.9837      1.00000
    303       0.9957      1.00000
    304       1.0581      1.00000
    305       1.1186      1.00000
    306       2.9129      1.00000
    307       4.2317      0.00000
    308       4.3834      0.00000
    309       4.5194      0.00000
    310       4.5563      0.00000
    311       4.8140      0.00000
    312       4.9264      0.00000
```

The mean potential at the atoms differs from the perfect cell's so that −0.051 eV is added to each, and the perfect cell's highest filled level, 0.977 eV, is taken away. The shares are from VASP's projections on the atoms.

| Spin | Band | Level (eV) | Filling | Atoms spanned | Largest shares |
|---|---|---|---|---|---|
| up | 305 | 0.17 | 1.00 | 1.4 | Cu59 86%, Cl41 5%, Cl30 4% |
| up | 306 | 2.53 | 0.00 | 5.6 | Ag63 31%, Ga62 20%, Cu59 18% |
| down | 306 | 1.89 | 1.00 | 5.8 | Ag63 28%, Ga62 22%, Cu59 18% |
| down | 307 | 3.20 | 0.00 | 6.3 | Ag64 27%, Ga61 25%, Cl50 7% |

E_defect − E_perfect = −926.7053 − (−922.7511) = −3.954 eV.

With the second sampling of k the same atoms gave this.

```
   1 F= -.92670825E+03 E0= -.92670825E+03  d E =-.215101E-17  mag=    -1.0000
```

There the difference is −926.7083 − (−922.7549) = −3.953 eV. The error bar is √(0.001² + 0.001²), which is rounded to 0.01 eV.

Against the pure elements, with E_F = 0, E_f = −3.954 + (−3.274) − (−6.751) = −0.48 ± 0.01 eV. It becomes −0.48 + (−2.86) − (−5.78) = 2.44 eV when Cl-rich and −0.48 + (−2.27) − (−4.60) = 1.85 eV when Cl-poor.

##### Charge −1

VASP printed this energy after each step of the relaxation, in eV, and then these last iterations.

```
   1 F= -.92292159E+03 E0= -.92292159E+03  d E =-.899645E-06
   1 F= -.92342258E+03 E0= -.92342258E+03  d E =-.923423E+03
   2 F= -.92359875E+03 E0= -.92359875E+03  d E =-.923599E+03
   3 F= -.92365136E+03 E0= -.92365136E+03  d E =-.923651E+03
   4 F= -.92369054E+03 E0= -.92369054E+03  d E =-.923691E+03
   5 F= -.92371888E+03 E0= -.92371888E+03  d E =-.923719E+03
   6 F= -.92374005E+03 E0= -.92374005E+03  d E =-.923740E+03
   7 F= -.92376011E+03 E0= -.92376011E+03  d E =-.923760E+03
   8 F= -.92377229E+03 E0= -.92377229E+03  d E =-.923772E+03
   9 F= -.92379374E+03 E0= -.92379374E+03  d E =-.923794E+03
  10 F= -.92382086E+03 E0= -.92382086E+03  d E =-.923821E+03
  11 F= -.92381011E+03 E0= -.92381011E+03  d E =-.923810E+03
  12 F= -.92384873E+03 E0= -.92384873E+03  d E =-.923849E+03
  13 F= -.92385677E+03 E0= -.92385677E+03  d E =-.923857E+03
  14 F= -.92386228E+03 E0= -.92386228E+03  d E =-.923862E+03
  15 F= -.92386609E+03 E0= -.92386609E+03  d E =-.923866E+03
  16 F= -.92386842E+03 E0= -.92386842E+03  d E =-.923868E+03
  17 F= -.92387114E+03 E0= -.92387114E+03  d E =-.923871E+03
  18 F= -.92387148E+03 E0= -.92387148E+03  d E =-.923871E+03
   1 F= -.92387423E+03 E0= -.92387423E+03  d E =-.140077E-18
   1 F= -.92383626E+03 E0= -.92383626E+03  d E =-.202792E-41
   1 F= -.92387139E+03 E0= -.92387139E+03  d E =-.141012E-18
   1 F= -.92387645E+03 E0= -.92387645E+03  d E =-.576701E-17
   1 F= -.92386056E+03 E0= -.92386056E+03  d E =-.305582E-15
   1 F= -.92387443E+03 E0= -.92387443E+03  d E =-.694651E-15

       N       E                     dE             d eps       ncg     rms          rms(c)
...
DAV:   8    -0.923876351933E+03    0.16869E-02   -0.21958E-02   920   0.478E-01    0.401E-01
DAV:   9    -0.923876028572E+03    0.32336E-03   -0.63086E-03   784   0.164E-01    0.192E-01
DAV:  10    -0.923874928553E+03    0.11000E-02   -0.20764E-03   784   0.221E-01    0.857E-02
DAV:  11    -0.923874337675E+03    0.59088E-03   -0.29841E-03   856   0.186E-01    0.889E-02
DAV:  12    -0.923874480546E+03   -0.14287E-03   -0.20755E-03   760   0.877E-02    0.895E-02
DAV:  13    -0.923874425116E+03    0.55430E-04   -0.10916E-04   368   0.345E-02
   1 F= -.92387443E+03 E0= -.92387443E+03  d E =-.694651E-15

  free  energy   TOTEN  =      -923.87442512 eV
  energy  without entropy=     -923.87442512  energy(sigma->0) =     -923.87442512
```

It has 2 electrons more than the nominal charges would give. It started from the neutral state's atoms. In 25 steps F fell by 0.95 eV, E0 ended at −923.8744 eV, and the largest force ended at 0.040 eV/Å. Its electrons are even in number, and this run had no unpaired spins. The relaxation and the second sampling of k took 41 min of wall time on 16 CPU cores.

Its atoms are Li 1 to 2, Na 3 to 17, Cl 18 to 57, Ca 58, Cu 59 to 60, Ga 61 to 62, Ag 63 to 64 and Cs 65 to 80. These are the relaxed atoms nearest to the defect, and any others that moved far.

| Atom | From the defect (Å) | Offset x, y, z (Å) | Moved (Å) |
|---|---|---|---|
| Ca58 (the defect's) | 0.00 | 0.00 0.00 0.00 | 0.10 |
| Cl54 | 2.68 | −0.76 −2.56 0.20 | 0.24 |
| Cl49 | 2.73 | −0.19 0.03 −2.73 | 0.17 |
| Cl23 | 2.74 | 0.04 −0.01 2.74 | 0.26 |
| Cl18 | 2.74 | 0.99 2.55 −0.15 | 0.09 |
| Cl40 | 2.79 | −2.68 0.78 0.05 | 0.12 |
| Cl37 | 2.80 | 2.66 −0.85 0.28 | 0.31 |
| Li1 | 3.60 | 2.24 −1.01 2.63 | 0.12 |
| Na16 | 3.95 | −3.51 −1.81 0.27 | 0.19 |
| Na13 | 3.99 | −2.79 1.09 −2.65 | 0.16 |
| Na7 | 4.03 | 0.82 2.60 −2.98 | 0.14 |
| Na3 | 4.06 | 3.73 1.60 −0.15 | 0.04 |
| Na11 | 4.21 | −0.88 −2.79 3.03 | 0.21 |
| Cs69 | 4.60 | 2.79 −1.67 −3.25 | 0.26 |
| Cs73 | 4.76 | 1.93 2.92 3.23 | 0.33 |
| Cs68 | 4.87 | −2.77 1.60 3.68 | 0.35 |
| Cs72 | 5.33 | −1.52 −3.38 −3.83 | 0.46 |
| Cl53 | 5.49 | 1.04 −4.83 −2.39 | 1.09 |
| Cl21 | 6.05 | 4.58 3.74 1.30 | 0.33 |
| Cs66 | 6.05 | −1.53 −5.85 −0.27 | 0.31 |
| Cu60 | 6.91 | −3.84 −4.88 3.03 | 0.53 |
| Na15 | 7.24 | −4.49 4.60 −3.34 | 0.30 |
| Ga62 | 7.28 | 2.41 −4.89 −4.82 | 0.73 |
| Ag63 | 7.32 | 1.31 −3.20 −6.45 | 0.51 |

These pairs are much closer than any of their kind in the perfect crystal: Na–Ga at 3.03 Å.

VASP's levels round the last filled one were these, in eV.

```
 k-point     1 :       0.2300   -0.1880    0.2080
  band No.  band energies     occupation
    301       0.8220      2.00000
    302       1.0045      2.00000
    303       1.0766      2.00000
    304       1.1085      2.00000
    305       1.2316      2.00000
    306       2.5007      2.00000
    307       4.1258      0.00000
    308       4.3027      0.00000
    309       4.4185      0.00000
    310       4.6930      0.00000
    311       4.8868      0.00000
    312       5.0058      0.00000
```

The mean potential at the atoms differs from the perfect cell's so that −0.057 eV is added to each, and the perfect cell's highest filled level, 0.977 eV, is taken away. The shares are from VASP's projections on the atoms.

| Band | Level (eV) | Filling | Atoms spanned | Largest shares |
|---|---|---|---|---|
| 305 | 0.20 | 1.00 | 1.3 | Cu60 86%, Cl50 6%, Cl45 4% |
| 306 | 1.47 | 1.00 | 4.6 | Ag63 34%, Ga62 29%, Cu59 9% |
| 307 | 3.09 | 0.00 | 6.3 | Cu59 30%, Ag63 17%, Ga62 17% |

VASP's potentials at the atoms were these, in eV.

```
       1 -29.6823       2 -29.5015       3 -52.6099       4 -51.9304       5 -52.5216
       6 -52.1055       7 -52.5222       8 -52.4757       9 -52.4609      10 -52.3885
      11 -52.1799      12 -52.0703      13 -52.3120      14 -52.1136      15 -52.2174
      16 -52.3658      17 -52.1217      18 -97.3386      19 -96.4097      20 -97.1196
      21 -97.4445      22 -96.5672      23 -97.3906      24 -96.7448      25 -97.1908
      26 -96.3974      27 -97.7771      28 -96.3718      29 -96.6758      30 -97.0653
      31 -96.5331      32 -96.9364      33 -97.9396      34 -96.6685      35 -96.4817
      36 -96.8027      37 -97.5463      38 -96.7445      39 -97.1765      40 -97.5344
      41 -97.0694      42 -96.8082      43 -96.8241      44 -97.7588      45 -97.1639
      46 -96.6565      47 -96.3596      48 -97.1367      49 -97.2664      50 -97.2582
      51 -96.8071      52 -96.9690      53 -96.5577      54 -97.0512      55 -96.7596
      56 -96.8096      57 -97.1026      58 -52.0075      59 -73.4262      60 -73.3805
      61 -73.7547      62 -72.2230      63 -80.8103      64 -81.8523      65 -54.7662
      66 -54.7490      67 -54.6029      68 -54.5081      69 -54.7696      70 -54.4466
      71 -54.9531      72 -54.5827      73 -54.6148      74 -54.7820      75 -54.8981
      76 -54.9589      77 -55.0265      78 -54.6773      79 -54.8420      80 -54.8926
```

The point-charge model gives +0.249 eV for the images. Beyond 6.78 Å the 36 far atoms' potentials differ from the model's by −0.314 V, with a scatter of 0.381 V. So E_corr = 0.249 − (−1)(−0.314) = −0.065 eV.

E_defect − E_perfect = −923.8744 − (−922.7511) = −1.123 eV.

With the second sampling of k the same atoms gave this.

```
   1 F= -.92387676E+03 E0= -.92387676E+03  d E =-.120774E-19
```

There the difference is −923.8768 − (−922.7549) = −1.122 eV. The error bar is √(0.002² + 0.381² + 0.008²), which is rounded to 0.38 eV.

Against the pure elements, with E_F = 0, E_f = −1.123 + (−0.065) + (−3.274) − (−6.751) + (−1)(−0.007) = 2.30 ± 0.38 eV. It becomes 2.30 + (−2.86) − (−5.78) = 5.21 eV when Cl-rich and 2.30 + (−2.27) − (−4.60) = 4.63 eV when Cl-poor.

##### Charge −1, another start, with two parallel spins

VASP printed this energy after each step of the relaxation, in eV, and then these last iterations.

```
   1 F= -.92237179E+03 E0= -.92236760E+03  d E =-.839031E-02  mag=     2.0000
   1 F= -.92260844E+03 E0= -.92260494E+03  d E =-.922608E+03  mag=     2.0000
   2 F= -.92288613E+03 E0= -.92288613E+03  d E =-.922886E+03  mag=     2.0000
   3 F= -.92299209E+03 E0= -.92299209E+03  d E =-.922992E+03  mag=     2.0000
   4 F= -.92310158E+03 E0= -.92310158E+03  d E =-.923102E+03  mag=     2.0000
   5 F= -.92313837E+03 E0= -.92313837E+03  d E =-.923138E+03  mag=     2.0000
   6 F= -.92317477E+03 E0= -.92317477E+03  d E =-.923175E+03  mag=     2.0000
   7 F= -.92319354E+03 E0= -.92319354E+03  d E =-.923194E+03  mag=     2.0000
   8 F= -.92322576E+03 E0= -.92322576E+03  d E =-.923226E+03  mag=     2.0000
   9 F= -.92321827E+03 E0= -.92321827E+03  d E =-.923218E+03  mag=     2.0000
  10 F= -.92325530E+03 E0= -.92325530E+03  d E =-.923255E+03  mag=     2.0000
  11 F= -.92326921E+03 E0= -.92326921E+03  d E =-.923269E+03  mag=     2.0000
  12 F= -.92328852E+03 E0= -.92328852E+03  d E =-.923289E+03  mag=     2.0000
  13 F= -.92329761E+03 E0= -.92329761E+03  d E =-.923298E+03  mag=     2.0000
  14 F= -.92330589E+03 E0= -.92330589E+03  d E =-.923306E+03  mag=     2.0000
  15 F= -.92331505E+03 E0= -.92331505E+03  d E =-.923315E+03  mag=     2.0000
  16 F= -.92332175E+03 E0= -.92332175E+03  d E =-.923322E+03  mag=     2.0000
  17 F= -.92332410E+03 E0= -.92332410E+03  d E =-.923324E+03  mag=     2.0000
  18 F= -.92333092E+03 E0= -.92333092E+03  d E =-.923331E+03  mag=     2.0000
  19 F= -.92333465E+03 E0= -.92333465E+03  d E =-.923335E+03  mag=     2.0000
  20 F= -.92333959E+03 E0= -.92333959E+03  d E =-.923340E+03  mag=     2.0000
  21 F= -.92334442E+03 E0= -.92334442E+03  d E =-.923344E+03  mag=     2.0000
   1 F= -.92334709E+03 E0= -.92334709E+03  d E =-.267661E-18  mag=     2.0000
   1 F= -.92328425E+03 E0= -.92328425E+03  d E =-.560243E-12  mag=     2.0000
   1 F= -.92335015E+03 E0= -.92335015E+03  d E =-.250048E-14  mag=     2.0000

       N       E                     dE             d eps       ncg     rms          rms(c)
...
DAV:  10    -0.923350887135E+03    0.24320E-02   -0.54948E-02  1648   0.517E-01    0.421E-01
DAV:  11    -0.923351421073E+03   -0.53394E-03   -0.11999E-02  1624   0.286E-01    0.283E-01
DAV:  12    -0.923350658414E+03    0.76266E-03   -0.15028E-03  1304   0.109E-01    0.181E-01
DAV:  13    -0.923350006195E+03    0.65222E-03   -0.39201E-03  1432   0.170E-01    0.996E-02
DAV:  14    -0.923350156296E+03   -0.15010E-03   -0.20039E-03  1520   0.903E-02    0.477E-02
DAV:  15    -0.923350146835E+03    0.94606E-05   -0.72819E-05   736   0.280E-02
   1 F= -.92335015E+03 E0= -.92335015E+03  d E =-.250048E-14  mag=     2.0000

  free  energy   TOTEN  =      -923.35014684 eV
  energy  without entropy=     -923.35014684  energy(sigma->0) =     -923.35014684
```

It has 2 electrons more than the nominal charges would give. It started from the neutral state's atoms. In 25 steps F fell by 0.98 eV, E0 ended at −923.3501 eV, and the largest force ended at 0.074 eV/Å. The cell's moment was held at 2.00 μB. The relaxation and the second sampling of k took 58 min of wall time on 16 CPU cores.

Its atoms are Li 1 to 2, Na 3 to 17, Cl 18 to 57, Ca 58, Cu 59 to 60, Ga 61 to 62, Ag 63 to 64 and Cs 65 to 80. These are the relaxed atoms nearest to the defect, and any others that moved far or hold much spin, with the moments that VASP found in their spheres.

| Atom | From the defect (Å) | Offset x, y, z (Å) | Moved (Å) | Moment (μB) |
|---|---|---|---|---|
| Ca58 (the defect's) | 0.00 | 0.00 0.00 0.00 | 0.09 | 0.00 |
| Cl54 | 2.68 | −0.83 −2.54 0.15 | 0.09 | 0.00 |
| Cl18 | 2.68 | 0.93 2.52 0.02 | 0.22 | 0.00 |
| Cl49 | 2.72 | −0.17 0.12 −2.71 | 0.13 | 0.00 |
| Cl23 | 2.76 | 0.05 −0.11 2.76 | 0.15 | 0.00 |
| Cl40 | 2.81 | −2.70 0.77 0.02 | 0.23 | 0.00 |
| Cl37 | 2.81 | 2.67 −0.83 0.32 | 0.17 | 0.00 |
| Li1 | 3.69 | 2.35 −0.94 2.68 | 0.21 | 0.00 |
| Na3 | 4.01 | 3.61 1.73 −0.07 | 0.04 | 0.00 |
| Na16 | 4.03 | −3.57 −1.83 0.43 | 0.19 | 0.00 |
| Na13 | 4.05 | −2.86 1.14 −2.63 | 0.09 | 0.00 |
| Na7 | 4.16 | 0.73 2.77 −3.02 | 0.18 | 0.00 |
| Na11 | 4.20 | −0.75 −2.75 3.08 | 0.19 | 0.00 |
| Cs69 | 4.53 | 2.78 −1.59 −3.20 | 0.25 | 0.00 |
| Cs79 | 4.97 | 2.31 −4.33 0.77 | 0.36 | 0.00 |
| Cl42 | 5.15 | 1.96 −2.87 3.79 | 0.33 | 0.00 |
| Cl19 | 5.52 | −0.81 4.75 2.69 | 0.74 | 0.03 |
| Cl53 | 5.59 | 1.36 −4.89 −2.33 | 0.79 | 0.04 |
| Cl33 | 6.02 | 1.33 5.32 −2.50 | 0.58 | 0.04 |
| Cl39 | 6.08 | −0.46 −5.38 2.79 | 0.79 | 0.03 |
| Na8 | 6.78 | 3.95 4.55 −3.11 | 0.51 | 0.00 |
| Ag63 | 7.14 | −2.28 4.73 4.84 | 0.77 | 0.16 |
| Ga62 | 7.19 | 1.57 −4.38 −5.49 | 0.40 | 0.20 |
| Na15 | 7.44 | 3.91 −5.54 −3.06 | 0.81 | 0.00 |
| Ag64 | 7.58 | −2.02 −5.39 4.92 | 0.75 | 0.16 |
| Ga61 | 8.20 | 1.29 5.88 −5.56 | 0.45 | 0.18 |

VASP's levels round the last filled one were these, in eV.

```
 spin component 1
 k-point     1 :       0.2300   -0.1880    0.2080
  band No.  band energies     occupation
    302       0.8399      1.00000
    303       0.8777      1.00000
    304       0.9443      1.00000
    305       0.9941      1.00000
    306       2.5089      1.00000
    307       2.6449      1.00000
    308       4.2065      0.00000
    309       4.3116      0.00000
    310       4.5242      0.00000
    311       4.6566      0.00000
    312       4.9146      0.00000
    313       5.1018      0.00000
 spin component 2
 k-point     1 :       0.2300   -0.1880    0.2080
  band No.  band energies     occupation
    300       0.4669      1.00000
    301       0.5309      1.00000
    302       0.8742      1.00000
    303       0.9201      1.00000
    304       0.9737      1.00000
    305       1.0324      1.00000
    306       3.3512      0.00000
    307       3.4352      0.00000
    308       4.4814      0.00000
    309       4.5945      0.00000
    310       4.6862      0.00000
    311       4.8152      0.00000
```

The mean potential at the atoms differs from the perfect cell's so that −0.061 eV is added to each, and the perfect cell's highest filled level, 0.977 eV, is taken away. The shares are from VASP's projections on the atoms.

| Spin | Band | Level (eV) | Filling | Atoms spanned | Largest shares |
|---|---|---|---|---|---|
| up | 306 | 1.47 | 1.00 | 4.5 | Ga62 32%, Ag63 31%, Cu59 9% |
| up | 307 | 1.61 | 1.00 | 4.7 | Ag64 32%, Ga61 30%, Cu60 10% |
| up | 308 | 3.17 | 0.00 | 7.1 | Ga62 21%, Cu59 21%, Ag63 20% |
| down | 305 | −0.01 | 1.00 | 1.4 | Cu60 85%, Cl21 5%, Cl50 4% |
| down | 306 | 2.31 | 0.00 | 4.7 | Ag63 35%, Ga62 26%, Cu59 11% |
| down | 307 | 2.40 | 0.00 | 4.8 | Ag64 35%, Ga61 25%, Cu60 12% |

VASP's potentials at the atoms were these, in eV.

```
       1 -29.7208       2 -29.4708       3 -52.5058       4 -52.0509       5 -52.2389
       6 -52.0699       7 -52.2447       8 -52.2715       9 -52.4363      10 -52.4572
      11 -52.1836      12 -52.2266      13 -52.2487      14 -52.3185      15 -52.5123
      16 -52.4355      17 -52.0844      18 -97.1341      19 -96.8979      20 -97.1077
      21 -97.2499      22 -96.5946      23 -97.5155      24 -97.3049      25 -97.2371
      26 -96.5320      27 -97.0997      28 -96.9229      29 -96.6951      30 -97.1677
      31 -96.6426      32 -96.8371      33 -96.5102      34 -96.5876      35 -96.4832
      36 -96.6874      37 -97.5543      38 -96.6303      39 -96.8743      40 -97.5762
      41 -97.3101      42 -96.7202      43 -96.8737      44 -97.1743      45 -97.1905
      46 -96.6107      47 -97.2718      48 -96.8883      49 -97.2610      50 -97.0994
      51 -96.6835      52 -97.0795      53 -96.6230      54 -97.1101      55 -96.5132
      56 -96.8334      57 -97.1071      58 -51.9731      59 -73.7220      60 -73.6413
      61 -72.8697      62 -72.9590      63 -81.5306      64 -81.4261      65 -54.7269
      66 -54.7650      67 -54.7389      68 -54.8143      69 -54.8997      70 -54.5623
      71 -54.5675      72 -54.7997      73 -54.8012      74 -54.8199      75 -54.9392
      76 -54.6738      77 -54.8808      78 -54.6919      79 -54.6767      80 -54.8172
```

The point-charge model gives +0.249 eV for the images. Beyond 6.78 Å the 37 far atoms' potentials differ from the model's by −0.265 V, with a scatter of 0.223 V. So E_corr = 0.249 − (−1)(−0.265) = −0.016 eV.

E_defect − E_perfect = −923.3501 − (−922.7511) = −0.599 eV.

With the second sampling of k the same atoms gave this.

```
   1 F= -.92335425E+03 E0= -.92335425E+03  d E =-.727947E-15  mag=     2.0000
```

There the difference is −923.3542 − (−922.7549) = −0.599 eV. The error bar is √(0.000² + 0.223² + 0.002²), which is rounded to 0.22 eV.

Against the pure elements, with E_F = 0, E_f = −0.599 + (−0.016) + (−3.274) − (−6.751) + (−1)(−0.007) = 2.87 ± 0.22 eV. It becomes 2.87 + (−2.86) − (−5.78) = 5.79 eV when Cl-rich and 2.87 + (−2.27) − (−4.60) = 5.20 eV when Cl-poor. The first start shown for this charge has a formation energy lower by 0.573 eV, and that one counts.

##### Its transition levels

Its lowest states cross where E_F = (2.30 − (−3.74))/2 = 3.02 eV, from +1 to −1.

#### The Zn-on-Li substitute, on site Li1

##### Charge +1

VASP printed this energy after each step of the relaxation, in eV, and then these last iterations.

```
   1 F= -.92858846E+03 E0= -.92858846E+03  d E =-.978687E-33
   1 F= -.92890376E+03 E0= -.92890376E+03  d E =-.928904E+03
   2 F= -.92897009E+03 E0= -.92897009E+03  d E =-.928970E+03
   3 F= -.92899132E+03 E0= -.92899132E+03  d E =-.928991E+03
   4 F= -.92899972E+03 E0= -.92899972E+03  d E =-.929000E+03
   5 F= -.92900550E+03 E0= -.92900550E+03  d E =-.929005E+03
   6 F= -.92901009E+03 E0= -.92901009E+03  d E =-.929010E+03
   7 F= -.92901499E+03 E0= -.92901499E+03  d E =-.929015E+03
   8 F= -.92901757E+03 E0= -.92901757E+03  d E =-.929018E+03
   9 F= -.92902038E+03 E0= -.92902038E+03  d E =-.929020E+03
  10 F= -.92902215E+03 E0= -.92902215E+03  d E =-.929022E+03
   1 F= -.92902276E+03 E0= -.92902276E+03  d E =-.212293E-19
   1 F= -.92900747E+03 E0= -.92900747E+03  d E =-.183009E-16
   1 F= -.92902344E+03 E0= -.92902344E+03  d E =-.546697E-17

       N       E                     dE             d eps       ncg     rms          rms(c)
...
DAV:   8    -0.929022791742E+03    0.63433E-02   -0.38117E-02   928   0.616E-01    0.654E-01
DAV:   9    -0.929024090312E+03   -0.12986E-02   -0.32158E-02   744   0.316E-01    0.336E-01
DAV:  10    -0.929023821045E+03    0.26927E-03   -0.28056E-03   768   0.140E-01    0.219E-01
DAV:  11    -0.929023433361E+03    0.38768E-03   -0.15896E-03   728   0.175E-01    0.963E-02
DAV:  12    -0.929023435437E+03   -0.20758E-05   -0.19759E-03   720   0.103E-01    0.460E-02
DAV:  13    -0.929023444192E+03   -0.87552E-05   -0.25669E-04   368   0.497E-02
   1 F= -.92902344E+03 E0= -.92902344E+03  d E =-.546697E-17

  free  energy   TOTEN  =      -929.02344419 eV
  energy  without entropy=     -929.02344419  energy(sigma->0) =     -929.02344419
```

At this charge every ion could keep its nominal one. It started from the perfect crystal's positions, slightly shaken. In 14 steps F fell by 0.43 eV, E0 ended at −929.0234 eV, and the largest force ended at 0.026 eV/Å. Its electrons are even in number, and this run had no unpaired spins. The relaxation and the second sampling of k took 26 min of wall time on 16 CPU cores.

Its atoms are Li 1, Na 2 to 17, Cl 18 to 57, Cu 58 to 59, Zn 60, Ga 61 to 62, Ag 63 to 64 and Cs 65 to 80. These are the relaxed atoms nearest to the defect, and any others that moved far.

| Atom | From the defect (Å) | Offset x, y, z (Å) | Moved (Å) |
|---|---|---|---|
| Zn60 (the defect's) | 0.00 | 0.00 0.00 0.00 | 0.10 |
| Cl46 | 2.25 | 1.23 1.29 1.37 | 0.13 |
| Cl37 | 2.26 | 0.66 0.11 −2.16 | 0.11 |
| Cl42 | 2.26 | −0.27 −2.05 0.91 | 0.17 |
| Cl23 | 2.32 | −2.16 0.85 0.16 | 0.10 |
| Na11 | 3.65 | −3.08 −1.92 0.34 | 0.07 |
| Na9 | 3.71 | −2.30 1.04 −2.72 | 0.18 |
| Cl25 | 3.86 | 3.38 −1.85 0.05 | 0.15 |
| Cs75 | 3.91 | −1.27 0.48 3.67 | 0.13 |
| Cs79 | 4.06 | 0.15 −3.37 −2.25 | 0.10 |
| Cs73 | 4.10 | −0.66 3.99 0.66 | 0.23 |
| Na2 | 4.11 | 1.47 2.69 −2.73 | 0.04 |
| Cl54 | 4.12 | −2.87 −1.62 −2.47 | 0.09 |
| Cs78 | 4.40 | 2.59 −1.15 3.36 | 0.09 |

VASP's levels round the last filled one were these, in eV.

```
 k-point     1 :       0.2300   -0.1880    0.2080
  band No.  band energies     occupation
    304       0.5713      2.00000
    305       0.6324      2.00000
    306       0.8874      2.00000
    307       1.0242      2.00000
    308       1.0268      2.00000
    309       1.1030      2.00000
    310       4.1321      0.00000
    311       4.2185      0.00000
    312       4.5427      0.00000
    313       4.5716      0.00000
    314       4.8107      0.00000
    315       4.8538      0.00000
```

The mean potential at the atoms differs from the perfect cell's so that −0.007 eV is added to each, and the perfect cell's highest filled level, 0.977 eV, is taken away. The shares are from VASP's projections on the atoms.

| Band | Level (eV) | Filling | Atoms spanned | Largest shares |
|---|---|---|---|---|
| 309 | 0.12 | 1.00 | 1.3 | Cu58 86%, Cl30 4%, Cl41 4% |
| 310 | 3.15 | 0.00 | 7.7 | Ag64 27%, Ga61 18%, Cu59 10% |

VASP's potentials at the atoms were these, in eV.

```
       1 -29.3939       2 -52.3616       3 -51.9424       4 -52.6344       5 -51.9565
       6 -52.2869       7 -52.3343       8 -52.1430       9 -52.1434      10 -52.2038
      11 -52.2104      12 -52.4437      13 -52.0605      14 -52.1999      15 -52.4159
      16 -52.1637      17 -51.9523      18 -96.7310      19 -96.9097      20 -96.8756
      21 -97.2085      22 -96.6788      23 -97.7422      24 -97.5971      25 -97.1584
      26 -96.3960      27 -97.5956      28 -96.9448      29 -96.5535      30 -97.4476
      31 -96.6304      32 -96.8522      33 -97.7182      34 -96.5087      35 -96.5342
      36 -96.6670      37 -97.9455      38 -96.6286      39 -96.9788      40 -96.9438
      41 -97.2295      42 -97.7607      43 -96.6841      44 -97.5829      45 -97.1742
      46 -97.6632      47 -97.6545      48 -96.9944      49 -96.6665      50 -97.4642
      51 -96.6658      52 -96.8530      53 -97.7616      54 -96.5770      55 -96.6000
      56 -96.7301      57 -96.8363      58 -73.5291      59 -73.6709      60 -43.5823
      61 -73.5653      62 -73.5938      63 -81.6951      64 -81.7173      65 -54.6564
      66 -54.7143      67 -54.6518      68 -54.7778      69 -54.8482      70 -54.5022
      71 -54.6823      72 -54.8597      73 -54.8898      74 -54.6859      75 -54.8810
      76 -54.8121      77 -54.7525      78 -54.6762      79 -54.8618      80 -54.8282
```

The point-charge model gives +0.249 eV for the images. Beyond 6.78 Å the 37 far atoms' potentials differ from the model's by −0.012 V, with a scatter of 0.020 V. So E_corr = 0.249 − (+1)(−0.012) = +0.262 eV.

E_defect − E_perfect = −929.0234 − (−922.7511) = −6.272 eV.

With the second sampling of k the same atoms gave this.

```
   1 F= -.92902738E+03 E0= -.92902738E+03  d E =-.156900E-38
```

There the difference is −929.0274 − (−922.7549) = −6.272 eV. The error bar is √(0.000² + 0.020² + 0.002²), which is rounded to 0.02 eV.

Against the pure elements, with E_F = 0, E_f = −6.272 + (0.262) + (−2.320) − (−8.558) + (+1)(−0.007) = 0.22 ± 0.02 eV. It becomes 0.22 + (−2.79) − (−1.65) = −0.92 eV when Cl-rich and 0.22 + (−2.21) − (−0.48) = −1.51 eV when Cl-poor.

##### Charge 0

VASP printed this energy after each step of the relaxation, in eV, and then these last iterations.

```
   1 F= -.92480198E+03 E0= -.92480197E+03  d E =-.939924E-05  mag=     1.0000
   1 F= -.92489751E+03 E0= -.92489751E+03  d E =-.924898E+03  mag=     1.0000
   2 F= -.92493816E+03 E0= -.92493816E+03  d E =-.924938E+03  mag=     1.0000
   3 F= -.92495947E+03 E0= -.92495947E+03  d E =-.924959E+03  mag=     1.0000
   4 F= -.92499639E+03 E0= -.92499639E+03  d E =-.924996E+03  mag=     1.0000
   5 F= -.92502742E+03 E0= -.92502742E+03  d E =-.925027E+03  mag=     1.0000
   6 F= -.92511539E+03 E0= -.92511539E+03  d E =-.925115E+03  mag=     1.0000
   7 F= -.92524321E+03 E0= -.92524321E+03  d E =-.925243E+03  mag=     1.0000
   8 F= -.92535791E+03 E0= -.92535791E+03  d E =-.925358E+03  mag=     1.0000
   9 F= -.92541499E+03 E0= -.92541499E+03  d E =-.925415E+03  mag=     1.0000
  10 F= -.92544121E+03 E0= -.92544121E+03  d E =-.925441E+03  mag=     1.0000
  11 F= -.92545863E+03 E0= -.92545863E+03  d E =-.925459E+03  mag=     1.0000
  12 F= -.92546732E+03 E0= -.92546732E+03  d E =-.925467E+03  mag=     1.0000
  13 F= -.92547173E+03 E0= -.92547173E+03  d E =-.925472E+03  mag=     1.0000
  14 F= -.92547420E+03 E0= -.92547420E+03  d E =-.925474E+03  mag=     1.0000
   1 F= -.92547519E+03 E0= -.92547519E+03  d E =-.116300E-18  mag=     1.0000
   1 F= -.92544677E+03 E0= -.92544677E+03  d E =-.812652E-19  mag=     1.0000
   1 F= -.92547552E+03 E0= -.92547552E+03  d E =-.183583E-21  mag=     1.0000

       N       E                     dE             d eps       ncg     rms          rms(c)
...
DAV:   9    -0.925481512666E+03    0.20913E-02   -0.16253E-02  1776   0.311E-01    0.252E-01
DAV:  10    -0.925477074218E+03    0.44384E-02   -0.50214E-03  1720   0.325E-01    0.152E-01
DAV:  11    -0.925475333234E+03    0.17410E-02   -0.10777E-02  1720   0.324E-01    0.144E-01
DAV:  12    -0.925475851879E+03   -0.51865E-03   -0.62607E-03  1568   0.151E-01    0.233E-01
DAV:  13    -0.925475573266E+03    0.27861E-03   -0.82815E-04  1216   0.664E-02    0.112E-01
DAV:  14    -0.925475517396E+03    0.55870E-04   -0.51013E-04   992   0.485E-02
   1 F= -.92547552E+03 E0= -.92547552E+03  d E =-.183583E-21  mag=     1.0000

  free  energy   TOTEN  =      -925.47551740 eV
  energy  without entropy=     -925.47551740  energy(sigma->0) =     -925.47551740
```

It has 1 electron more than the nominal charges would give. It started from PET-MAD's structure, with the bonds round one or two ions bent to hold the extra charge, slightly shaken. In 18 steps F fell by 0.67 eV, E0 ended at −925.4755 eV, and the largest force ended at 0.060 eV/Å. The cell's moment is 1.00 μB. The relaxation and the second sampling of k took 97 min of wall time on 16 CPU cores.

Its atoms are Li 1, Na 2 to 17, Cl 18 to 57, Cu 58 to 59, Zn 60, Ga 61 to 62, Ag 63 to 64 and Cs 65 to 80. These are the relaxed atoms nearest to the defect, and any others that moved far or hold much spin, with the moments that VASP found in their spheres.

| Atom | From the defect (Å) | Offset x, y, z (Å) | Moved (Å) | Moment (μB) |
|---|---|---|---|---|
| Zn60 (the defect's) | 0.00 | 0.00 0.00 0.00 | 0.07 | 0.00 |
| Cl42 | 2.25 | −0.38 −2.03 0.90 | 0.15 | 0.00 |
| Cl46 | 2.25 | 1.34 1.14 1.41 | 0.14 | 0.00 |
| Cl37 | 2.26 | 0.66 0.16 −2.15 | 0.16 | 0.00 |
| Cl23 | 2.32 | −2.13 0.90 0.14 | 0.13 | 0.00 |
| Na11 | 3.64 | −3.12 −1.86 0.31 | 0.10 | 0.00 |
| Na9 | 3.75 | −2.31 1.07 −2.75 | 0.16 | 0.00 |
| Cs75 | 3.91 | −1.29 0.51 3.65 | 0.16 | 0.00 |
| Cs73 | 3.91 | −0.41 3.83 0.65 | 0.20 | 0.00 |
| Cl25 | 3.92 | 3.33 −2.07 −0.06 | 0.15 | 0.02 |
| Cs79 | 4.01 | 0.22 −3.34 −2.21 | 0.10 | 0.00 |
| Cl54 | 4.11 | −2.87 −1.58 −2.48 | 0.12 | 0.00 |
| Na2 | 4.16 | 1.46 2.71 −2.79 | 0.03 | 0.00 |
| Cs78 | 4.43 | 2.61 −1.38 3.30 | 0.21 | 0.00 |
| Cu58 | 5.02 | 2.75 −4.11 0.88 | 0.27 | 0.12 |
| Cl30 | 5.40 | 1.32 −4.54 2.60 | 0.56 | 0.05 |
| Cl19 | 6.42 | −2.99 5.66 0.38 | 0.45 | 0.03 |
| Ag63 | 6.97 | 4.67 −4.50 2.56 | 0.21 | 0.16 |
| Ga62 | 7.22 | −4.14 4.08 4.29 | 0.16 | 0.10 |

VASP's levels round the last filled one were these, in eV.

```
 spin component 1
 k-point     1 :       0.2300   -0.1880    0.2080
  band No.  band energies     occupation
    305       0.8779      1.00000
    306       0.8903      1.00000
    307       0.9865      1.00000
    308       1.1654      1.00000
    309       1.2625      1.00000
    310       2.9912      1.00000
    311       4.1613      0.00000
    312       4.4096      0.00000
    313       4.4948      0.00000
    314       4.6185      0.00000
    315       4.7389      0.00000
    316       4.8381      0.00000
 spin component 2
 k-point     1 :       0.2300   -0.1880    0.2080
  band No.  band energies     occupation
    304       0.8804      1.00000
    305       0.9019      1.00000
    306       0.9386      1.00000
    307       0.9866      1.00000
    308       1.2656      1.00000
    309       1.3557      1.00000
    310       3.6058      0.00000
    311       4.1676      0.00000
    312       4.4742      0.00000
    313       4.5240      0.00000
    314       4.6969      0.00000
    315       4.8372      0.00000
```

The mean potential at the atoms differs from the perfect cell's so that −0.020 eV is added to each, and the perfect cell's highest filled level, 0.977 eV, is taken away. The shares are from VASP's projections on the atoms.

| Spin | Band | Level (eV) | Filling | Atoms spanned | Largest shares |
|---|---|---|---|---|---|
| up | 308 | 0.17 | 1.00 | 1.2 | Cu58 90%, Cl30 4%, Cl25 3% |
| up | 309 | 0.27 | 1.00 | 1.3 | Cu58 87%, Cl41 4%, Cl30 3% |
| up | 310 | 1.99 | 1.00 | 5.7 | Ag63 28%, Cu58 25%, Ga62 16% |
| up | 311 | 3.16 | 0.00 | 6.8 | Ag64 27%, Ga61 23%, Cu59 8% |
| down | 308 | 0.27 | 1.00 | 1.2 | Cu58 90%, Cl30 4%, Cl25 3% |
| down | 309 | 0.36 | 1.00 | 1.3 | Cu58 87%, Cl41 4%, Cl30 3% |
| down | 310 | 2.61 | 0.00 | 5.7 | Ag63 30%, Cu58 20%, Ga62 18% |

E_defect − E_perfect = −925.4755 − (−922.7511) = −2.724 eV.

With the second sampling of k the same atoms gave this.

```
   1 F= -.92547819E+03 E0= -.92547819E+03  d E =-.783844E-18  mag=     1.0001
```

There the difference is −925.4782 − (−922.7549) = −2.723 eV. The error bar is √(0.001² + 0.001²), which is rounded to 0.01 eV.

Against the pure elements, with E_F = 0, E_f = −2.724 + (−2.320) − (−8.558) = 3.51 ± 0.01 eV. It becomes 3.51 + (−2.79) − (−1.65) = 2.37 eV when Cl-rich and 3.51 + (−2.21) − (−0.48) = 1.79 eV when Cl-poor.

##### Charge −1

VASP printed this energy after each step of the relaxation, in eV, and then these last iterations.

```
   1 F= -.92165509E+03 E0= -.92165506E+03  d E =-.592665E-04
   1 F= -.92211392E+03 E0= -.92211392E+03  d E =-.922114E+03
   2 F= -.92229949E+03 E0= -.92229949E+03  d E =-.922299E+03
   3 F= -.92236523E+03 E0= -.92236523E+03  d E =-.922365E+03
   4 F= -.92242472E+03 E0= -.92242472E+03  d E =-.922425E+03
   5 F= -.92247208E+03 E0= -.92247208E+03  d E =-.922472E+03
   6 F= -.92250355E+03 E0= -.92250355E+03  d E =-.922504E+03
   7 F= -.92254404E+03 E0= -.92254404E+03  d E =-.922544E+03
   8 F= -.92256713E+03 E0= -.92256713E+03  d E =-.922567E+03
   9 F= -.92258765E+03 E0= -.92258765E+03  d E =-.922588E+03
  10 F= -.92261897E+03 E0= -.92261897E+03  d E =-.922619E+03
  11 F= -.92263161E+03 E0= -.92263161E+03  d E =-.922632E+03
  12 F= -.92265092E+03 E0= -.92265092E+03  d E =-.922651E+03
  13 F= -.92266350E+03 E0= -.92266350E+03  d E =-.922663E+03
  14 F= -.92267179E+03 E0= -.92267179E+03  d E =-.922672E+03
  15 F= -.92267747E+03 E0= -.92267747E+03  d E =-.922677E+03
  16 F= -.92268313E+03 E0= -.92268313E+03  d E =-.922683E+03
  17 F= -.92268617E+03 E0= -.92268617E+03  d E =-.922686E+03
  18 F= -.92268915E+03 E0= -.92268915E+03  d E =-.922689E+03
  19 F= -.92269214E+03 E0= -.92269214E+03  d E =-.922692E+03
  20 F= -.92269465E+03 E0= -.92269465E+03  d E =-.922695E+03
  21 F= -.92269719E+03 E0= -.92269719E+03  d E =-.922697E+03
   1 F= -.92269849E+03 E0= -.92269849E+03  d E =-.871366E-33
   1 F= -.92267757E+03 E0= -.92267757E+03  d E =-.755427E-31
   1 F= -.92270009E+03 E0= -.92270009E+03  d E =-.562960E-29

       N       E                     dE             d eps       ncg     rms          rms(c)
...
DAV:   8    -0.922701151339E+03    0.63563E-02   -0.27213E-02   872   0.495E-01    0.581E-01
DAV:   9    -0.922702052453E+03   -0.90111E-03   -0.34982E-02   768   0.326E-01    0.342E-01
DAV:  10    -0.922700789435E+03    0.12630E-02   -0.42865E-03   736   0.159E-01    0.233E-01
DAV:  11    -0.922700225046E+03    0.56439E-03   -0.17564E-03   744   0.147E-01    0.115E-01
DAV:  12    -0.922700023650E+03    0.20140E-03   -0.18959E-03   712   0.113E-01    0.494E-02
DAV:  13    -0.922700086292E+03   -0.62642E-04   -0.83468E-04   552   0.583E-02
   1 F= -.92270009E+03 E0= -.92270009E+03  d E =-.562960E-29

  free  energy   TOTEN  =      -922.70008629 eV
  energy  without entropy=     -922.70008629  energy(sigma->0) =     -922.70008629
```

It has 2 electrons more than the nominal charges would give. It started from the neutral state's atoms. In 25 steps F fell by 1.05 eV, E0 ended at −922.7001 eV, and the largest force ended at 0.041 eV/Å. Its electrons are even in number, and this run had no unpaired spins. The relaxation and the second sampling of k took 55 min of wall time on 16 CPU cores.

Its atoms are Li 1, Na 2 to 17, Cl 18 to 57, Cu 58 to 59, Zn 60, Ga 61 to 62, Ag 63 to 64 and Cs 65 to 80. These are the relaxed atoms nearest to the defect, and any others that moved far.

| Atom | From the defect (Å) | Offset x, y, z (Å) | Moved (Å) |
|---|---|---|---|
| Zn60 (the defect's) | 0.00 | 0.00 0.00 0.00 | 0.22 |
| Cl42 | 2.24 | −0.34 −2.00 0.95 | 0.34 |
| Cl46 | 2.25 | 1.33 1.19 1.37 | 0.17 |
| Cl37 | 2.26 | 0.68 0.00 −2.16 | 0.10 |
| Cl23 | 2.30 | −2.09 0.95 0.13 | 0.34 |
| Na11 | 3.64 | −3.09 −1.89 0.37 | 0.18 |
| Na9 | 3.72 | −2.32 0.98 −2.73 | 0.23 |
| Cs75 | 3.97 | −1.40 0.59 3.67 | 0.37 |
| Cl54 | 4.04 | −2.86 −1.64 −2.34 | 0.26 |
| Cl25 | 4.07 | 3.38 −2.26 0.00 | 0.15 |
| Cs73 | 4.07 | −0.39 4.01 0.56 | 0.44 |
| Na2 | 4.08 | 1.48 2.56 −2.81 | 0.10 |
| Cs79 | 4.10 | 0.29 −3.53 −2.07 | 0.19 |
| Cs78 | 4.41 | 2.58 −1.37 3.31 | 0.04 |
| Cu58 | 5.29 | 2.97 −4.27 1.00 | 0.38 |
| Cl21 | 5.42 | 2.37 4.70 −1.33 | 0.39 |
| Cl30 | 5.42 | 1.38 −4.59 2.54 | 0.55 |
| Cl47 | 5.58 | −0.63 3.98 3.85 | 1.10 |
| Cl45 | 6.03 | −5.76 −1.76 0.10 | 0.31 |
| Cl50 | 6.32 | 2.13 5.50 2.26 | 0.60 |
| Cl24 | 6.47 | −4.73 1.31 4.21 | 0.34 |
| Cl53 | 6.50 | −1.15 −3.93 −5.05 | 1.02 |
| Cs66 | 6.76 | −3.70 −4.88 −2.85 | 0.37 |
| Cu59 | 6.87 | 2.74 6.30 0.26 | 0.51 |

These pairs are much closer than any of their kind in the perfect crystal: Na–Ga at 3.04 Å.

VASP's levels round the last filled one were these, in eV.

```
 k-point     1 :       0.2300   -0.1880    0.2080
  band No.  band energies     occupation
    305       0.7922      2.00000
    306       0.9374      2.00000
    307       1.0935      2.00000
    308       1.1342      2.00000
    309       1.1661      2.00000
    310       2.5002      2.00000
    311       4.1394      0.00000
    312       4.2660      0.00000
    313       4.3909      0.00000
    314       4.6111      0.00000
    315       4.8232      0.00000
    316       4.9162      0.00000
```

The mean potential at the atoms differs from the perfect cell's so that −0.024 eV is added to each, and the perfect cell's highest filled level, 0.977 eV, is taken away. The shares are from VASP's projections on the atoms.

| Band | Level (eV) | Filling | Atoms spanned | Largest shares |
|---|---|---|---|---|
| 308 | 0.13 | 1.00 | 1.3 | Cu58 88%, Cl30 4%, Cl25 4% |
| 309 | 0.16 | 1.00 | 1.3 | Cu58 87%, Cl41 5%, Cl30 3% |
| 310 | 1.50 | 1.00 | 4.5 | Ag63 34%, Ga62 30%, Cu58 9% |
| 311 | 3.14 | 0.00 | 8.8 | Cu58 25%, Ag63 14%, Ga62 14% |

VASP's potentials at the atoms were these, in eV.

```
       1 -29.5757       2 -52.6261       3 -51.9383       4 -52.6976       5 -52.0952
       6 -52.3706       7 -52.4785       8 -52.3969       9 -52.2581      10 -52.2777
      11 -52.3069      12 -52.1097      13 -52.1551      14 -52.1086      15 -52.1986
      16 -52.2501      17 -52.1285      18 -96.8704      19 -96.5122      20 -97.0793
      21 -97.5268      22 -96.6972      23 -97.8822      24 -96.7397      25 -97.1116
      26 -96.4552      27 -97.8029      28 -96.3770      29 -96.7028      30 -97.0809
      31 -96.5760      32 -96.9330      33 -97.9813      34 -96.6552      35 -96.4509
      36 -96.8126      37 -98.0954      38 -96.7322      39 -97.2007      40 -97.0519
      41 -97.0830      42 -97.8273      43 -96.8618      44 -97.7679      45 -97.3049
      46 -97.7984      47 -96.3411      48 -97.2244      49 -96.7216      50 -97.3922
      51 -96.7739      52 -96.9049      53 -96.6290      54 -96.5531      55 -96.7256
      56 -96.8000      57 -97.0242      58 -73.3277      59 -73.5895      60 -43.7141
      61 -73.7806      62 -72.2033      63 -80.8081      64 -81.9232      65 -54.7348
      66 -54.7524      67 -54.6386      68 -54.5938      69 -54.8027      70 -54.5295
      71 -54.9411      72 -54.5614      73 -54.7661      74 -54.7473      75 -55.0022
      76 -55.1409      77 -55.0661      78 -54.7246      79 -54.8892      80 -54.9442
```

The point-charge model gives +0.249 eV for the images. Beyond 6.78 Å the 36 far atoms' potentials differ from the model's by −0.200 V, with a scatter of 0.317 V. So E_corr = 0.249 − (−1)(−0.200) = +0.049 eV.

E_defect − E_perfect = −922.7001 − (−922.7511) = 0.051 eV.

With the second sampling of k the same atoms gave this.

```
   1 F= -.92270347E+03 E0= -.92270347E+03  d E =-.898410E-30
```

There the difference is −922.7035 − (−922.7549) = 0.051 eV. The error bar is √(0.000² + 0.317² + 0.002²), which is rounded to 0.32 eV.

Against the pure elements, with E_F = 0, E_f = 0.051 + (0.049) + (−2.320) − (−8.558) + (−1)(−0.007) = 6.34 ± 0.32 eV. It becomes 6.34 + (−2.79) − (−1.65) = 5.20 eV when Cl-rich and 6.34 + (−2.21) − (−0.48) = 4.62 eV when Cl-poor.

##### Charge −1, another start, with two parallel spins

VASP printed this energy after each step of the relaxation, in eV, and then these last iterations.

```
   1 F= -.92122470E+03 E0= -.92122470E+03  d E =-.124006E-06  mag=     2.0000
   1 F= -.92144049E+03 E0= -.92144049E+03  d E =-.921440E+03  mag=     2.0000
   2 F= -.92172176E+03 E0= -.92172176E+03  d E =-.921722E+03  mag=     2.0000
   3 F= -.92182272E+03 E0= -.92182272E+03  d E =-.921823E+03  mag=     2.0000
   4 F= -.92193639E+03 E0= -.92193639E+03  d E =-.921936E+03  mag=     2.0000
   5 F= -.92197202E+03 E0= -.92197202E+03  d E =-.921972E+03  mag=     2.0000
   6 F= -.92199753E+03 E0= -.92199753E+03  d E =-.921998E+03  mag=     2.0000
   7 F= -.92201252E+03 E0= -.92201252E+03  d E =-.922013E+03  mag=     2.0000
   8 F= -.92202122E+03 E0= -.92202122E+03  d E =-.922021E+03  mag=     2.0000
   9 F= -.92202901E+03 E0= -.92202901E+03  d E =-.922029E+03  mag=     2.0000
  10 F= -.92203500E+03 E0= -.92203500E+03  d E =-.922035E+03  mag=     2.0000
  11 F= -.92204128E+03 E0= -.92204128E+03  d E =-.922041E+03  mag=     2.0000
  12 F= -.92204931E+03 E0= -.92204931E+03  d E =-.922049E+03  mag=     2.0000
  13 F= -.92205874E+03 E0= -.92205874E+03  d E =-.922059E+03  mag=     2.0000
  14 F= -.92206830E+03 E0= -.92206830E+03  d E =-.922068E+03  mag=     2.0000
  15 F= -.92207935E+03 E0= -.92207935E+03  d E =-.922079E+03  mag=     2.0000
  16 F= -.92209568E+03 E0= -.92209568E+03  d E =-.922096E+03  mag=     2.0000
  17 F= -.92210767E+03 E0= -.92210767E+03  d E =-.922108E+03  mag=     2.0000
  18 F= -.92212151E+03 E0= -.92212151E+03  d E =-.922122E+03  mag=     2.0000
  19 F= -.92212794E+03 E0= -.92212794E+03  d E =-.922128E+03  mag=     2.0000
  20 F= -.92213192E+03 E0= -.92213192E+03  d E =-.922132E+03  mag=     2.0000
  21 F= -.92213159E+03 E0= -.92213159E+03  d E =-.922132E+03  mag=     2.0000
  22 F= -.92213740E+03 E0= -.92213740E+03  d E =-.922137E+03  mag=     2.0000
  23 F= -.92213886E+03 E0= -.92213886E+03  d E =-.922139E+03  mag=     2.0000
   1 F= -.92214036E+03 E0= -.92214036E+03  d E =-.288840E-11  mag=     2.0000
   1 F= -.92200909E+03 E0= -.92200909E+03  d E =-.100911E-34  mag=     2.0000
   1 F= -.92214000E+03 E0= -.92214000E+03  d E =-.256585E-17  mag=     2.0000

       N       E                     dE             d eps       ncg     rms          rms(c)
...
DAV:  11    -0.922142322024E+03    0.69295E-02   -0.36828E-02  1712   0.544E-01    0.449E-01
DAV:  12    -0.922140550473E+03    0.17716E-02   -0.18927E-02  1704   0.301E-01    0.264E-01
DAV:  13    -0.922140237579E+03    0.31289E-03   -0.40285E-03  1624   0.176E-01    0.210E-01
DAV:  14    -0.922139965620E+03    0.27196E-03   -0.81928E-04  1200   0.916E-02    0.942E-02
DAV:  15    -0.922140110617E+03   -0.14500E-03   -0.20990E-03  1200   0.813E-02    0.172E-01
DAV:  16    -0.922139997920E+03    0.11270E-03   -0.33462E-04   808   0.487E-02
   1 F= -.92214000E+03 E0= -.92214000E+03  d E =-.256585E-17  mag=     2.0000

  free  energy   TOTEN  =      -922.13999792 eV
  energy  without entropy=     -922.13999792  energy(sigma->0) =     -922.13999792
```

It has 2 electrons more than the nominal charges would give. It started from the neutral state's atoms. In 27 steps F fell by 0.92 eV, E0 ended at −922.1400 eV, and the largest force ended at 0.056 eV/Å. The cell's moment was held at 2.00 μB. The relaxation and the second sampling of k took 77 min of wall time on 16 CPU cores.

Its atoms are Li 1, Na 2 to 17, Cl 18 to 57, Cu 58 to 59, Zn 60, Ga 61 to 62, Ag 63 to 64 and Cs 65 to 80. These are the relaxed atoms nearest to the defect, and any others that moved far or hold much spin, with the moments that VASP found in their spheres.

| Atom | From the defect (Å) | Offset x, y, z (Å) | Moved (Å) | Moment (μB) |
|---|---|---|---|---|
| Zn60 (the defect's) | 0.00 | 0.00 0.00 0.00 | 0.20 | 0.00 |
| Cl42 | 2.24 | −0.29 −1.95 1.06 | 0.38 | 0.00 |
| Cl46 | 2.24 | 1.29 1.23 1.35 | 0.25 | 0.00 |
| Cl37 | 2.25 | 0.60 0.01 −2.17 | 0.14 | 0.00 |
| Cl23 | 2.33 | −2.19 0.78 0.11 | 0.23 | 0.00 |
| Na11 | 3.68 | −3.15 −1.88 0.31 | 0.10 | 0.00 |
| Na9 | 3.84 | −2.46 0.97 −2.78 | 0.18 | 0.00 |
| Cl25 | 3.92 | 3.29 −2.13 0.04 | 0.11 | 0.01 |
| Cs73 | 3.92 | −0.72 3.78 0.78 | 0.14 | 0.00 |
| Cs75 | 3.98 | −1.44 0.57 3.66 | 0.24 | 0.00 |
| Cs79 | 4.01 | 0.01 −3.48 −1.98 | 0.27 | 0.00 |
| Na2 | 4.03 | 1.32 2.63 −2.75 | 0.06 | 0.00 |
| Cl54 | 4.27 | −3.07 −1.62 −2.48 | 0.12 | 0.00 |
| Cs78 | 4.38 | 2.53 −1.30 3.34 | 0.17 | 0.00 |
| Cs76 | 5.01 | 4.30 2.51 0.53 | 0.37 | 0.01 |
| Cl48 | 5.07 | −3.41 −2.13 3.09 | 0.32 | 0.01 |
| Cl39 | 5.22 | −2.62 −4.51 0.26 | 0.86 | 0.03 |
| Cl47 | 6.24 | −2.08 4.12 4.19 | 0.31 | 0.00 |
| Cl55 | 6.33 | 0.84 1.84 6.00 | 0.32 | 0.00 |
| Cl19 | 6.49 | −3.20 5.65 0.05 | 0.69 | 0.04 |
| Cl53 | 6.54 | −0.74 −4.00 −5.12 | 0.54 | 0.04 |
| Ag64 | 6.68 | −4.36 −4.49 2.33 | 0.70 | 0.17 |
| Cs65 | 6.78 | −0.32 −6.72 0.85 | 0.33 | 0.00 |
| Ag63 | 7.01 | 4.78 −4.61 2.23 | 0.68 | 0.17 |
| Ga61 | 7.30 | 4.47 4.06 4.11 | 0.47 | 0.17 |
| Ga62 | 7.57 | −4.80 4.07 4.20 | 0.51 | 0.18 |

VASP's levels round the last filled one were these, in eV.

```
 spin component 1
 k-point     1 :       0.2300   -0.1880    0.2080
  band No.  band energies     occupation
    306       0.8035      1.00000
    307       0.8909      1.00000
    308       0.9541      1.00000
    309       0.9808      1.00000
    310       2.6085      1.00000
    311       2.6534      1.00000
    312       4.2327      0.00000
    313       4.2801      0.00000
    314       4.4389      0.00000
    315       4.5769      0.00000
    316       4.7443      0.00000
    317       5.0603      0.00000
 spin component 2
 k-point     1 :       0.2300   -0.1880    0.2080
  band No.  band energies     occupation
    304       0.5025      1.00000
    305       0.5235      1.00000
    306       0.8582      1.00000
    307       0.9340      1.00000
    308       1.0052      1.00000
    309       1.0122      1.00000
    310       3.3501      0.00000
    311       3.4256      0.00000
    312       4.4664      0.00000
    313       4.5709      0.00000
    314       4.6060      0.00000
    315       4.7086      0.00000
```

The mean potential at the atoms differs from the perfect cell's so that −0.033 eV is added to each, and the perfect cell's highest filled level, 0.977 eV, is taken away. The shares are from VASP's projections on the atoms.

| Spin | Band | Level (eV) | Filling | Atoms spanned | Largest shares |
|---|---|---|---|---|---|
| up | 310 | 1.60 | 1.00 | 5 | Ag64 31%, Ga61 28%, Cu59 13% |
| up | 311 | 1.64 | 1.00 | 4.8 | Ag63 32%, Ga62 30%, Cu58 10% |
| up | 312 | 3.22 | 0.00 | 10.7 | Ga62 18%, Cu58 15%, Ag63 15% |
| down | 309 | 0.00 | 1.00 | 1.4 | Cu58 85%, Cl41 4%, Cl30 4% |
| down | 310 | 2.34 | 0.00 | 4.9 | Ag64 35%, Ga61 23%, Cu59 14% |
| down | 311 | 2.42 | 0.00 | 4.9 | Ag63 35%, Ga62 24%, Cu58 12% |

VASP's potentials at the atoms were these, in eV.

```
       1 -29.4684       2 -52.4872       3 -52.0353       4 -52.3962       5 -52.0663
       6 -52.2638       7 -52.3184       8 -52.3503       9 -52.2744      10 -52.3550
      11 -52.3376      12 -52.2243      13 -52.1643      14 -52.2212      15 -52.3837
      16 -52.3646      17 -52.0806      18 -96.6993      19 -96.8533      20 -97.0709
      21 -97.2622      22 -96.6105      23 -98.0014      24 -97.2290      25 -97.2171
      26 -96.5345      27 -97.1633      28 -96.9269      29 -96.7073      30 -97.1450
      31 -96.6453      32 -96.9089      33 -96.6200      34 -96.6013      35 -96.5248
      36 -96.7147      37 -98.1206      38 -96.6011      39 -96.9467      40 -97.1508
      41 -97.2927      42 -97.7447      43 -96.9074      44 -97.2738      45 -97.2039
      46 -97.8257      47 -97.2026      48 -97.0024      49 -96.8446      50 -97.1421
      51 -96.6617      52 -96.8932      53 -96.6262      54 -96.7093      55 -96.5415
      56 -96.7655      57 -97.0176      58 -73.6399      59 -73.6792      60 -43.7657
      61 -72.9786      62 -72.9382      63 -81.4513      64 -81.4771      65 -54.7185
      66 -54.8480      67 -54.8564      68 -54.8429      69 -54.9709      70 -54.5770
      71 -54.5859      72 -54.8594      73 -54.9040      74 -54.7806      75 -54.9956
      76 -54.8692      77 -54.8940      78 -54.7390      79 -54.7268      80 -54.8010
```

The point-charge model gives +0.249 eV for the images. Beyond 6.78 Å the 35 far atoms' potentials differ from the model's by −0.229 V, with a scatter of 0.270 V. So E_corr = 0.249 − (−1)(−0.229) = +0.020 eV.

E_defect − E_perfect = −922.1400 − (−922.7511) = 0.611 eV.

With the second sampling of k the same atoms gave this.

```
   1 F= -.92214415E+03 E0= -.92214415E+03  d E =-.687874E-21  mag=     2.0001
```

There the difference is −922.1441 − (−922.7549) = 0.611 eV. The error bar is √(0.000² + 0.270² + 0.002²), which is rounded to 0.27 eV.

Against the pure elements, with E_F = 0, E_f = 0.611 + (0.020) + (−2.320) − (−8.558) + (−1)(−0.007) = 6.88 ± 0.27 eV. It becomes 6.88 + (−2.79) − (−1.65) = 5.74 eV when Cl-rich and 6.88 + (−2.21) − (−0.48) = 5.15 eV when Cl-poor. The first start shown for this charge has a formation energy lower by 0.531 eV, and that one counts.

##### Its transition levels

Its lowest states cross where E_F = (6.34 − (0.22))/2 = 3.06 eV, from +1 to −1.

#### The S-on-Cl substitute, on site Cl13

##### Charge +1, started with one Ga oxidised by two

VASP printed this energy after each step of the relaxation, in eV, and then these last iterations.

```
   1 F= -.91138249E+03 E0= -.91138249E+03  d E =-.101767E-26
   1 F= -.91656091E+03 E0= -.91656091E+03  d E =-.916561E+03
   2 F= -.92018645E+03 E0= -.92018645E+03  d E =-.920186E+03
   3 F= -.92189912E+03 E0= -.92189912E+03  d E =-.921899E+03
   4 F= -.92275607E+03 E0= -.92275607E+03  d E =-.922756E+03
   5 F= -.92307732E+03 E0= -.92307732E+03  d E =-.923077E+03
   6 F= -.92326799E+03 E0= -.92326799E+03  d E =-.923268E+03
   7 F= -.92343104E+03 E0= -.92343104E+03  d E =-.923431E+03
   8 F= -.92354592E+03 E0= -.92354592E+03  d E =-.923546E+03
   9 F= -.92369426E+03 E0= -.92369426E+03  d E =-.923694E+03
  10 F= -.92373608E+03 E0= -.92373608E+03  d E =-.923736E+03
  11 F= -.92385909E+03 E0= -.92385909E+03  d E =-.923859E+03
  12 F= -.92398862E+03 E0= -.92398862E+03  d E =-.923989E+03
  13 F= -.92413075E+03 E0= -.92413075E+03  d E =-.924131E+03
  14 F= -.92426924E+03 E0= -.92426924E+03  d E =-.924269E+03
  15 F= -.92440370E+03 E0= -.92440370E+03  d E =-.924404E+03
  16 F= -.92453952E+03 E0= -.92453952E+03  d E =-.924540E+03
  17 F= -.92467076E+03 E0= -.92467076E+03  d E =-.924671E+03
  18 F= -.92478505E+03 E0= -.92478505E+03  d E =-.924785E+03
  19 F= -.92485835E+03 E0= -.92485835E+03  d E =-.924858E+03
  20 F= -.92490781E+03 E0= -.92490781E+03  d E =-.924908E+03
  21 F= -.92496330E+03 E0= -.92496330E+03  d E =-.924963E+03
  22 F= -.92499257E+03 E0= -.92499257E+03  d E =-.924993E+03
  23 F= -.92502285E+03 E0= -.92502285E+03  d E =-.925023E+03
  24 F= -.92504530E+03 E0= -.92504530E+03  d E =-.925045E+03
  25 F= -.92506513E+03 E0= -.92506513E+03  d E =-.925065E+03
  26 F= -.92507776E+03 E0= -.92507776E+03  d E =-.925078E+03
  27 F= -.92508930E+03 E0= -.92508930E+03  d E =-.925089E+03
  28 F= -.92510088E+03 E0= -.92510088E+03  d E =-.925101E+03
  29 F= -.92511049E+03 E0= -.92511049E+03  d E =-.925110E+03
  30 F= -.92511884E+03 E0= -.92511884E+03  d E =-.925119E+03
  31 F= -.92512375E+03 E0= -.92512375E+03  d E =-.925124E+03
  32 F= -.92512962E+03 E0= -.92512962E+03  d E =-.925130E+03
  33 F= -.92513346E+03 E0= -.92513346E+03  d E =-.925133E+03
  34 F= -.92513330E+03 E0= -.92513330E+03  d E =-.925133E+03
  35 F= -.92513817E+03 E0= -.92513817E+03  d E =-.925138E+03
  36 F= -.92513779E+03 E0= -.92513779E+03  d E =-.925138E+03
   1 F= -.92514034E+03 E0= -.92514034E+03  d E =-.234974E-29
   1 F= -.92513470E+03 E0= -.92513470E+03  d E =-.198453E-31
   1 F= -.92514179E+03 E0= -.92514179E+03  d E =-.642043E-29

       N       E                     dE             d eps       ncg     rms          rms(c)
...
DAV:   7    -0.925142534473E+03    0.70832E-02   -0.19961E-02   776   0.337E-01    0.328E-01
DAV:   8    -0.925142104340E+03    0.43013E-03   -0.92787E-03   800   0.249E-01    0.311E-01
DAV:   9    -0.925142151762E+03   -0.47423E-04   -0.25443E-03   752   0.991E-02    0.123E-01
DAV:  10    -0.925141926243E+03    0.22552E-03   -0.32349E-04   408   0.828E-02    0.437E-02
DAV:  11    -0.925141731752E+03    0.19449E-03   -0.16418E-03   736   0.133E-01    0.426E-02
DAV:  12    -0.925141794313E+03   -0.62561E-04   -0.76678E-04   560   0.547E-02
   1 F= -.92514179E+03 E0= -.92514179E+03  d E =-.642043E-29

  free  energy   TOTEN  =      -925.14179431 eV
  energy  without entropy=     -925.14179431  energy(sigma->0) =     -925.14179431
```

It has 2 holes more than the nominal charges would give. It started from the atoms of charge 0, with that cation's neighbours drawn in. In 40 steps F fell by 13.76 eV, E0 ended at −925.1418 eV, and the largest force ended at 0.029 eV/Å. Its electrons are even in number, and this run had no unpaired spins. The relaxation and the second sampling of k took 55 min of wall time on 16 CPU cores.

Its atoms are Li 1 to 2, Na 3 to 18, S 19, Cl 20 to 58, Cu 59 to 60, Ga 61 to 62, Ag 63 to 64 and Cs 65 to 80. These are the relaxed atoms nearest to the defect, and any others that moved far.

| Atom | From the defect (Å) | Offset x, y, z (Å) | Moved (Å) |
|---|---|---|---|
| S19 (the defect's) | 0.00 | 0.00 0.00 0.00 | 1.68 |
| Ga62 | 2.15 | 1.54 −1.14 0.97 | 0.45 |
| Ag63 | 2.40 | 1.35 1.34 −1.48 | 1.16 |
| Cs72 | 3.52 | −1.44 0.63 3.15 | 0.32 |
| Cl26 | 3.77 | 1.56 −3.36 0.71 | 0.18 |
| Cu59 | 3.78 | −0.73 1.91 −3.18 | 0.86 |
| Cs68 | 3.80 | 1.45 −2.23 −2.72 | 0.42 |
| Cl54 | 3.81 | 1.69 −1.07 3.24 | 0.36 |
| Cl48 | 3.89 | 3.78 −0.72 0.57 | 0.79 |
| Cs78 | 4.09 | −0.51 4.05 0.22 | 0.29 |
| Cs65 | 4.18 | −3.32 −0.98 −2.35 | 0.38 |
| Cl30 | 4.24 | 2.72 3.24 −0.20 | 0.34 |
| Cl28 | 4.28 | −1.41 −3.57 −1.90 | 0.41 |
| Cl42 | 4.35 | −0.77 0.01 −4.28 | 0.23 |
| Cl43 | 4.55 | −2.89 2.65 −2.30 | 0.86 |
| Cl21 | 4.56 | 3.27 0.88 −3.06 | 0.69 |
| Cl27 | 4.88 | 0.45 3.75 −3.10 | 0.50 |
| Na4 | 5.75 | 3.19 3.66 −3.06 | 0.41 |
| Na16 | 5.93 | 4.67 −1.95 3.09 | 0.31 |
| Li1 | 6.67 | −3.01 5.03 −3.18 | 0.34 |
| Cl25 | 6.78 | 4.11 −4.45 −3.04 | 0.35 |
| Cs79 | 6.87 | −3.28 2.03 −5.68 | 0.30 |
| Cl44 | 7.04 | −5.02 −3.88 −3.04 | 0.32 |
| Cl24 | 7.13 | 5.84 3.36 −2.34 | 0.35 |

VASP's levels round the last filled one were these, in eV.

```
 k-point     1 :       0.2300   -0.1880    0.2080
  band No.  band energies     occupation
    298       0.3240      2.00000
    299       0.4052      2.00000
    300       0.5024      2.00000
    301       0.7125      2.00000
    302       0.7627      2.00000
    303       0.9516      2.00000
    304       3.6395      0.00000
    305       3.9404      0.00000
    306       4.2994      0.00000
    307       4.5321      0.00000
    308       4.8029      0.00000
    309       4.9760      0.00000
```

The mean potential at the atoms differs from the perfect cell's so that +0.019 eV is added to each, and the perfect cell's highest filled level, 0.977 eV, is taken away. The shares are from VASP's projections on the atoms.

| Band | Level (eV) | Filling | Atoms spanned | Largest shares |
|---|---|---|---|---|
| 303 | −0.01 | 1.00 | 1.4 | Cu60 83%, Cl23 6%, Cl46 5% |
| 304 | 2.68 | 0.00 | 5.7 | Ga62 36%, S19 14%, Cl26 8% |
| 305 | 2.98 | 0.00 | 7.1 | Ag64 29%, Ga61 17%, Cu60 11% |

VASP's potentials at the atoms were these, in eV.

```
       1 -29.8084       2 -29.2060       3 -52.2112       4 -51.9181       5 -52.6530
       6 -51.9587       7 -52.3512       8 -52.3891       9 -52.1652      10 -52.1160
      11 -52.3279      12 -52.2027      13 -52.3354      14 -52.2333      15 -52.3237
      16 -52.6636      17 -52.1860      18 -51.8763      19 -92.6229      20 -96.6580
      21 -97.0787      22 -96.8144      23 -97.1344      24 -96.5886      25 -96.9040
      26 -98.1628      27 -97.5344      28 -96.3474      29 -97.6481      30 -96.7185
      31 -96.5670      32 -96.5795      33 -96.9345      34 -97.7458      35 -96.4738
      36 -96.6004      37 -96.6189      38 -96.9354      39 -96.6384      40 -97.0061
      41 -96.9305      42 -97.6225      43 -97.4176      44 -96.6809      45 -97.6291
      46 -97.1507      47 -96.4427      48 -98.4745      49 -97.0846      50 -96.7319
      51 -97.5760      52 -96.7880      53 -96.8933      54 -98.4338      55 -96.6128
      56 -96.5824      57 -96.8076      58 -96.8170      59 -74.0278      60 -73.8112
      61 -73.6520      62 -74.6543      63 -81.5504      64 -81.7967      65 -54.7777
      66 -54.6794      67 -54.7752      68 -54.9350      69 -54.8425      70 -54.5206
      71 -54.6151      72 -54.7095      73 -54.7953      74 -54.8395      75 -54.8521
      76 -54.6546      77 -54.7896      78 -54.5551      79 -54.9242      80 -54.8358
```

The point-charge model gives +0.249 eV for the images. Beyond 6.78 Å the 40 far atoms' potentials differ from the model's by +0.029 V, with a scatter of 0.075 V. So E_corr = 0.249 − (+1)(0.029) = +0.220 eV.

E_defect − E_perfect = −925.1418 − (−922.7511) = −2.391 eV.

With the second sampling of k the same atoms gave this.

```
   1 F= -.92514578E+03 E0= -.92514578E+03  d E =-.171235E-36
```

There the difference is −925.1458 − (−922.7549) = −2.391 eV. The error bar is √(0.000² + 0.075² + 0.001²), which is rounded to 0.08 eV.

Against the pure elements, with E_F = 0, E_f = −2.391 + (0.220) + (−5.949) − (−7.876) + (+1)(−0.007) = −0.25 ± 0.08 eV. It becomes −0.25 + (−1.07) − (−0.76) = −0.56 eV when Cl-rich and −0.25 + (−1.66) − (−1.11) = −0.80 eV when Cl-poor.

##### Charge +1, another start, with two parallel spins

VASP printed this energy after each step of the relaxation, in eV, and then these last iterations.

```
   1 F= -.92357319E+03 E0= -.92356905E+03  d E =-.827896E-02  mag=     2.0000
   1 F= -.92373912E+03 E0= -.92373486E+03  d E =-.923739E+03  mag=     2.0000
   2 F= -.92379010E+03 E0= -.92378642E+03  d E =-.923790E+03  mag=     2.0000
   3 F= -.92381048E+03 E0= -.92380698E+03  d E =-.923810E+03  mag=     2.0000
   4 F= -.92382293E+03 E0= -.92381969E+03  d E =-.923823E+03  mag=     2.0000
   5 F= -.92383171E+03 E0= -.92382820E+03  d E =-.923832E+03  mag=     2.0000
   6 F= -.92383493E+03 E0= -.92383371E+03  d E =-.923835E+03  mag=     2.0000
   7 F= -.92383740E+03 E0= -.92383434E+03  d E =-.923837E+03  mag=     2.0000
   8 F= -.92384010E+03 E0= -.92383679E+03  d E =-.923840E+03  mag=     2.0000
   9 F= -.92384020E+03 E0= -.92383759E+03  d E =-.923840E+03  mag=     2.0000
   1 F= -.92384236E+03 E0= -.92383930E+03  d E =-.611186E-02  mag=     2.0000
   1 F= -.92383904E+03 E0= -.92383532E+03  d E =-.744040E-02  mag=     2.0000
   1 F= -.92384284E+03 E0= -.92383927E+03  d E =-.712456E-02  mag=     2.0000

       N       E                     dE             d eps       ncg     rms          rms(c)
...
DAV:  15    -0.923842401162E+03   -0.30653E-02   -0.35271E-03  1256   0.139E-01    0.253E-01
DAV:  16    -0.923843463675E+03   -0.10625E-02   -0.58739E-04   832   0.866E-02    0.112E+00
DAV:  17    -0.923840303018E+03    0.31607E-02   -0.84236E-04   984   0.118E-01    0.406E-01
DAV:  18    -0.923842171785E+03   -0.18688E-02   -0.35810E-04   856   0.757E-02    0.707E-02
DAV:  19    -0.923842856812E+03   -0.68503E-03   -0.33301E-04   840   0.491E-02    0.129E-01
DAV:  20    -0.923842837175E+03    0.19637E-04   -0.81699E-05   712   0.402E-02
   1 F= -.92384284E+03 E0= -.92383927E+03  d E =-.712456E-02  mag=     2.0000

  free  energy   TOTEN  =      -923.84283717 eV
  energy  without entropy=     -923.83571261  energy(sigma->0) =     -923.83927489
```

It has 2 holes more than the nominal charges would give. It started from the neutral state's atoms. In 13 steps F fell by 0.27 eV, E0 ended at −923.8393 eV, and the largest force ended at 0.041 eV/Å. The cell's moment was held at 2.00 μB. The relaxation and the second sampling of k took 104 min of wall time on 16 CPU cores.

Its atoms are Li 1 to 2, Na 3 to 18, S 19, Cl 20 to 58, Cu 59 to 60, Ga 61 to 62, Ag 63 to 64 and Cs 65 to 80. These are the relaxed atoms nearest to the defect, and any others that moved far or hold much spin, with the moments that VASP found in their spheres.

| Atom | From the defect (Å) | Offset x, y, z (Å) | Moved (Å) | Moment (μB) |
|---|---|---|---|---|
| S19 (the defect's) | 0.00 | 0.00 0.00 0.00 | 0.45 | 0.42 |
| Cu59 | 2.11 | 0.39 0.81 −1.91 | 0.19 | 0.35 |
| Ag63 | 2.39 | 2.36 0.36 0.06 | 0.04 | 0.18 |
| Cs72 | 3.59 | −0.25 0.08 3.58 | 0.12 | 0.00 |
| Cs65 | 3.65 | −2.66 −1.50 −2.01 | 0.08 | 0.00 |
| Cs78 | 3.75 | 0.39 3.67 0.67 | 0.10 | 0.00 |
| Na5 | 3.76 | −3.53 1.22 0.36 | 0.15 | 0.00 |
| Cl42 | 3.78 | 0.15 −0.55 −3.73 | 0.11 | 0.04 |
| Ga62 | 3.78 | 3.11 −1.49 1.56 | 0.09 | 0.19 |
| Cl43 | 3.93 | −2.47 2.52 −1.73 | 0.21 | 0.01 |
| Cl27 | 4.04 | 1.16 2.75 −2.72 | 0.18 | 0.03 |
| Cl52 | 4.15 | −2.31 2.49 2.38 | 0.04 | 0.00 |
| Cs68 | 4.19 | 2.19 −2.88 −2.10 | 0.11 | 0.00 |
| Cl29 | 4.19 | −3.66 −1.37 1.50 | 0.01 | 0.00 |
| Cu60 | 8.95 | −8.67 1.02 −1.99 | 0.09 | 0.14 |

VASP's levels round the last filled one were these, in eV.

```
 spin component 1
 k-point     1 :       0.2300   -0.1880    0.2080
  band No.  band energies     occupation
    299      -0.0067      1.00000
    300       0.0432      1.00000
    301       0.3535      1.00000
    302       0.4312      1.00000
    303       0.4624      1.00000
    304       0.5058      1.00000
    305       4.1959      0.00000
    306       4.4486      0.00000
    307       4.5159      0.00000
    308       4.6266      0.00000
    309       4.8235      0.00000
    310       4.9053      0.00000
 spin component 2
 k-point     1 :       0.2300   -0.1880    0.2080
  band No.  band energies     occupation
    297      -0.0317      1.00000
    298       0.0837      1.00000
    299       0.1459      1.00000
    300       0.4060      1.00000
    301       0.4659      1.00000
    302       0.8132      0.83122
    303       0.8403      0.16878
    304       1.1807      0.00000
    305       4.2078      0.00000
    306       4.5521      0.00000
    307       4.6630      0.00000
    308       4.7137      0.00000
```

The mean potential at the atoms differs from the perfect cell's so that +0.038 eV is added to each, and the perfect cell's highest filled level, 0.977 eV, is taken away. The shares are from VASP's projections on the atoms.

| Spin | Band | Level (eV) | Filling | Atoms spanned | Largest shares |
|---|---|---|---|---|---|
| up | 304 | −0.43 | 1.00 | 8.9 | Ag63 19%, Ga62 18%, S19 13% |
| up | 305 | 3.26 | 0.00 | 6.4 | Ag64 28%, Ga61 24%, Cl51 8% |
| down | 302 | −0.13 | 0.83 | 1.5 | Cu60 81%, Cl23 5%, Cl46 5% |
| down | 303 | −0.10 | 0.17 | 2.9 | Cu59 47%, S19 33%, Ag63 6% |
| down | 304 | 0.24 | 0.00 | 5.9 | Ga62 24%, Ag63 23%, S19 19% |

Some of these orbitals are only partly filled, so a further distortion or another spin state could lower the energy.

VASP's potentials at the atoms were these, in eV.

```
       1 -29.5222       2 -29.3429       3 -52.2361       4 -52.1470       5 -52.5203
       6 -51.9928       7 -52.2379       8 -52.3741       9 -52.2226      10 -52.0257
      11 -52.3019      12 -52.0359      13 -52.4713      14 -52.0828      15 -52.3645
      16 -52.5138      17 -52.1678      18 -51.9647      19 -93.2182      20 -96.6632
      21 -97.0999      22 -96.8257      23 -97.3611      24 -96.6682      25 -96.7763
      26 -98.1059      27 -97.3773      28 -96.3975      29 -97.6466      30 -97.1888
      31 -96.5742      32 -96.6386      33 -96.8497      34 -97.7589      35 -96.5112
      36 -96.5852      37 -96.6754      38 -96.8856      39 -96.7105      40 -96.9643
      41 -96.9235      42 -97.5725      43 -96.8418      44 -96.6888      45 -97.6145
      46 -97.2288      47 -96.4667      48 -98.2461      49 -97.0155      50 -96.6253
      51 -97.6022      52 -96.7240      53 -96.9216      54 -98.2782      55 -96.5260
      56 -96.6264      57 -96.7297      58 -96.8476      59 -75.5701      60 -74.1679
      61 -73.6092      62 -74.3667      63 -82.7394      64 -81.7708      65 -54.7640
      66 -54.6892      67 -54.7053      68 -54.7713      69 -54.7729      70 -54.5896
      71 -54.7006      72 -54.8305      73 -54.7324      74 -54.7853      75 -54.7811
      76 -54.6749      77 -54.7660      78 -54.6458      79 -54.7999      80 -54.8736
```

The point-charge model gives +0.249 eV for the images. Beyond 6.78 Å the 35 far atoms' potentials differ from the model's by +0.045 V, with a scatter of 0.101 V. So E_corr = 0.249 − (+1)(0.045) = +0.204 eV.

E_defect − E_perfect = −923.8393 − (−922.7511) = −1.088 eV.

With the second sampling of k the same atoms gave this.

```
   1 F= -.92384480E+03 E0= -.92384159E+03  d E =-.641733E-02  mag=     2.0000
```

There the difference is −923.8416 − (−922.7549) = −1.087 eV. The error bar is √(0.002² + 0.101² + 0.002²), which is rounded to 0.10 eV.

Against the pure elements, with E_F = 0, E_f = −1.088 + (0.204) + (−5.949) − (−7.876) + (+1)(−0.007) = 1.04 ± 0.10 eV. It becomes 1.04 + (−1.07) − (−0.76) = 0.73 eV when Cl-rich and 1.04 + (−1.66) − (−1.11) = 0.49 eV when Cl-poor. The first start shown for this charge has a formation energy lower by 1.287 eV, and that one counts.

##### Charge 0

VASP printed this energy after each step of the relaxation, in eV, and then these last iterations.

```
   1 F= -.92256893E+03 E0= -.92256770E+03  d E =-.244650E-02  mag=     1.0000
   1 F= -.92276849E+03 E0= -.92276849E+03  d E =-.922768E+03  mag=     1.0000
   2 F= -.92280982E+03 E0= -.92280982E+03  d E =-.922810E+03  mag=     1.0000
   3 F= -.92285571E+03 E0= -.92285571E+03  d E =-.922856E+03  mag=     1.0000
   4 F= -.92286827E+03 E0= -.92286827E+03  d E =-.922868E+03  mag=     1.0000
   5 F= -.92287635E+03 E0= -.92287635E+03  d E =-.922876E+03  mag=     1.0000
   6 F= -.92285707E+03 E0= -.92285707E+03  d E =-.922857E+03  mag=     1.0000
   7 F= -.92288165E+03 E0= -.92288165E+03  d E =-.922882E+03  mag=     1.0000
   8 F= -.92288152E+03 E0= -.92288152E+03  d E =-.922882E+03  mag=     1.0000
   9 F= -.92288257E+03 E0= -.92288257E+03  d E =-.922883E+03  mag=     1.0000
  10 F= -.92288222E+03 E0= -.92288222E+03  d E =-.922882E+03  mag=     1.0000
  11 F= -.92288617E+03 E0= -.92288617E+03  d E =-.922886E+03  mag=     1.0000
  12 F= -.92288179E+03 E0= -.92288179E+03  d E =-.922882E+03  mag=     1.0000
  13 F= -.92287835E+03 E0= -.92287835E+03  d E =-.922878E+03  mag=     1.0000
  14 F= -.92287907E+03 E0= -.92287907E+03  d E =-.922879E+03  mag=     1.0000
   1 F= -.92288017E+03 E0= -.92288017E+03  d E =-.212989E-30  mag=     1.0000

       N       E                     dE             d eps       ncg     rms          rms(c)
DAV:   1    -0.922880168226E+03   -0.92288E+03   -0.14689E-04   656   0.303E-02    0.313E-02
DAV:   2    -0.922880172880E+03   -0.46540E-05   -0.56932E-05   656   0.227E-02    0.298E-02
DAV:   3    -0.922880173876E+03   -0.99579E-06   -0.22828E-05   632   0.105E-02
   1 F= -.92288017E+03 E0= -.92288017E+03  d E =-.212989E-30  mag=     1.0000

  free  energy   TOTEN  =      -922.88017388 eV
  energy  without entropy=     -922.88017388  energy(sigma->0) =     -922.88017388
```

It has 1 hole more than the nominal charges would give. It started from PET-MAD's structure, with the bonds round one or two ions bent to hold the extra charge, slightly shaken. In 16 steps F fell by 0.31 eV, E0 ended at −922.8802 eV, and the largest force ended at 0.088 eV/Å. The cell's moment is 1.00 μB. The relaxation and the second sampling of k took 125 min of wall time on 16 CPU cores.

Its atoms are Li 1 to 2, Na 3 to 18, S 19, Cl 20 to 58, Cu 59 to 60, Ga 61 to 62, Ag 63 to 64 and Cs 65 to 80. These are the relaxed atoms nearest to the defect, and any others that moved far or hold much spin, with the moments that VASP found in their spheres.

| Atom | From the defect (Å) | Offset x, y, z (Å) | Moved (Å) | Moment (μB) |
|---|---|---|---|---|
| S19 (the defect's) | 0.00 | 0.00 0.00 0.00 | 0.36 | 0.21 |
| Cu59 | 2.14 | 0.58 0.94 −1.83 | 0.16 | 0.27 |
| Ag63 | 2.42 | 2.39 0.39 0.10 | 0.17 | 0.10 |
| Na5 | 3.32 | −3.05 1.24 0.44 | 0.16 | 0.00 |
| Cs65 | 3.43 | −2.41 −1.53 −1.90 | 0.05 | 0.01 |
| Cs72 | 3.55 | −0.03 0.11 3.55 | 0.03 | 0.00 |
| Cl42 | 3.71 | 0.28 −0.50 −3.67 | 0.15 | 0.03 |
| Cs78 | 3.76 | 0.53 3.65 0.69 | 0.10 | 0.00 |
| Cl43 | 3.88 | −2.26 2.68 −1.66 | 0.13 | 0.01 |
| Ga62 | 3.91 | 3.26 −1.38 1.65 | 0.08 | 0.08 |
| Cl29 | 4.03 | −3.47 −1.34 1.57 | 0.02 | 0.00 |
| Cs68 | 4.07 | 2.29 −2.75 −1.93 | 0.10 | 0.00 |
| Cl27 | 4.15 | 1.40 2.84 −2.69 | 0.16 | 0.01 |
| Cl52 | 4.20 | −2.12 2.59 2.54 | 0.06 | 0.00 |

VASP's levels round the last filled one were these, in eV.

```
 spin component 1
 k-point     1 :       0.2300   -0.1880    0.2080
  band No.  band energies     occupation
    299       0.4390      1.00000
    300       0.5253      1.00000
    301       0.6441      1.00000
    302       0.8312      1.00000
    303       0.8776      1.00000
    304       0.9914      1.00000
    305       4.1390      0.00000
    306       4.4621      0.00000
    307       4.5026      0.00000
    308       4.5912      0.00000
    309       4.8030      0.00000
    310       4.9219      0.00000
 spin component 2
 k-point     1 :       0.2300   -0.1880    0.2080
  band No.  band energies     occupation
    298       0.4220      1.00000
    299       0.4398      1.00000
    300       0.5273      1.00000
    301       0.8743      1.00000
    302       0.9723      1.00000
    303       0.9923      1.00000
    304       1.3909      0.00000
    305       4.1417      0.00000
    306       4.4907      0.00000
    307       4.5792      0.00000
    308       4.6524      0.00000
    309       4.8134      0.00000
```

The mean potential at the atoms differs from the perfect cell's so that +0.023 eV is added to each, and the perfect cell's highest filled level, 0.977 eV, is taken away. The shares are from VASP's projections on the atoms.

| Spin | Band | Level (eV) | Filling | Atoms spanned | Largest shares |
|---|---|---|---|---|---|
| up | 304 | 0.04 | 1.00 | 1.4 | Cu60 84%, Cl23 5%, Cl46 4% |
| up | 305 | 3.18 | 0.00 | 6.3 | Ag64 29%, Ga61 22%, Cu60 10% |
| down | 303 | 0.04 | 1.00 | 1.5 | Cu60 81%, Cl23 5%, Cl46 4% |
| down | 304 | 0.44 | 0.00 | 4.6 | Cu59 35%, S19 23%, Ag63 16% |

E_defect − E_perfect = −922.8802 − (−922.7511) = −0.129 eV.

With the second sampling of k the same atoms gave this.

```
   1 F= -.92288348E+03 E0= -.92288348E+03  d E =-.729363E-34  mag=     1.0000
```

There the difference is −922.8835 − (−922.7549) = −0.129 eV. The error bar is √(0.001² + 0.012²), which is rounded to 0.01 eV.

Against the pure elements, with E_F = 0, E_f = −0.129 + (−5.949) − (−7.876) = 1.80 ± 0.01 eV. It becomes 1.80 + (−1.07) − (−0.76) = 1.49 eV when Cl-rich and 1.80 + (−1.66) − (−1.11) = 1.25 eV when Cl-poor.

##### Charge −1

VASP printed this energy after each step of the relaxation, in eV, and then these last iterations.

```
   1 F= -.92086951E+03 E0= -.92086951E+03  d E =-.176234E-17
   1 F= -.92125548E+03 E0= -.92125548E+03  d E =-.921255E+03
   2 F= -.92135771E+03 E0= -.92135771E+03  d E =-.921358E+03
   3 F= -.92139646E+03 E0= -.92139646E+03  d E =-.921396E+03
   4 F= -.92140905E+03 E0= -.92140905E+03  d E =-.921409E+03
   5 F= -.92141941E+03 E0= -.92141941E+03  d E =-.921419E+03
   6 F= -.92142656E+03 E0= -.92142656E+03  d E =-.921427E+03
   7 F= -.92143158E+03 E0= -.92143158E+03  d E =-.921432E+03
   8 F= -.92143538E+03 E0= -.92143538E+03  d E =-.921435E+03
   9 F= -.92143664E+03 E0= -.92143664E+03  d E =-.921437E+03
  10 F= -.92143925E+03 E0= -.92143925E+03  d E =-.921439E+03
  11 F= -.92144017E+03 E0= -.92144017E+03  d E =-.921440E+03
  12 F= -.92144214E+03 E0= -.92144214E+03  d E =-.921442E+03
  13 F= -.92144304E+03 E0= -.92144304E+03  d E =-.921443E+03
  14 F= -.92144407E+03 E0= -.92144407E+03  d E =-.921444E+03
  15 F= -.92144536E+03 E0= -.92144536E+03  d E =-.921445E+03
  16 F= -.92144391E+03 E0= -.92144391E+03  d E =-.921444E+03
  17 F= -.92144608E+03 E0= -.92144608E+03  d E =-.921446E+03
   1 F= -.92144618E+03 E0= -.92144618E+03  d E =-.780028E-29

       N       E                     dE             d eps       ncg     rms          rms(c)
...
DAV:   3    -0.921447576105E+03    0.36957E-01   -0.13712E-01   744   0.698E-01    0.484E-01
DAV:   4    -0.921447468782E+03    0.10732E-03   -0.63116E-02   824   0.550E-01    0.393E-01
DAV:   5    -0.921447384361E+03    0.84422E-04   -0.94517E-03   768   0.325E-01    0.315E-01
DAV:   6    -0.921446775781E+03    0.60858E-03   -0.80049E-04   448   0.159E-01    0.161E-01
DAV:   7    -0.921446257632E+03    0.51815E-03   -0.20861E-03   648   0.107E-01    0.892E-02
DAV:   8    -0.921446183063E+03    0.74570E-04   -0.73597E-04   544   0.648E-02
   1 F= -.92144618E+03 E0= -.92144618E+03  d E =-.780028E-29

  free  energy   TOTEN  =      -921.44618306 eV
  energy  without entropy=     -921.44618306  energy(sigma->0) =     -921.44618306
```

At this charge every ion could keep its nominal one. It started from the perfect crystal's positions, slightly shaken. In 19 steps F fell by 0.58 eV, E0 ended at −921.4462 eV, and the largest force ended at 0.028 eV/Å. Its electrons are even in number, and this run had no unpaired spins. The relaxation and the second sampling of k took 28 min of wall time on 16 CPU cores.

Its atoms are Li 1 to 2, Na 3 to 18, S 19, Cl 20 to 58, Cu 59 to 60, Ga 61 to 62, Ag 63 to 64 and Cs 65 to 80. These are the relaxed atoms nearest to the defect, and any others that moved far.

| Atom | From the defect (Å) | Offset x, y, z (Å) | Moved (Å) |
|---|---|---|---|
| S19 (the defect's) | 0.00 | 0.00 0.00 0.00 | 0.16 |
| Cu59 | 2.13 | 0.73 0.90 −1.79 | 0.25 |
| Ag63 | 2.46 | 2.44 0.20 0.25 | 0.32 |
| Na5 | 2.87 | −2.65 1.07 0.35 | 0.37 |
| Cs65 | 3.41 | −2.18 −1.73 −1.98 | 0.07 |
| Cs72 | 3.45 | 0.18 −0.11 3.44 | 0.06 |
| Cs78 | 3.62 | 0.64 3.51 0.59 | 0.08 |
| Cl42 | 3.91 | 0.50 −0.78 −3.80 | 0.15 |
| Cl43 | 3.92 | −2.24 2.72 −1.71 | 0.15 |
| Cl29 | 3.96 | −3.30 −1.57 1.53 | 0.07 |
| Cl52 | 4.02 | −1.95 2.42 2.54 | 0.12 |
| Cs68 | 4.17 | 2.41 −2.83 −1.89 | 0.24 |
| Ga62 | 4.18 | 3.52 −1.55 1.63 | 0.14 |
| Cl27 | 4.19 | 1.54 2.68 −2.83 | 0.20 |

VASP's levels round the last filled one were these, in eV.

```
 k-point     1 :       0.2300   -0.1880    0.2080
  band No.  band energies     occupation
    299       0.7919      2.00000
    300       0.8074      2.00000
    301       0.9186      2.00000
    302       1.1875      2.00000
    303       1.5601      2.00000
    304       1.7005      2.00000
    305       4.1319      0.00000
    306       4.4202      0.00000
    307       4.4805      0.00000
    308       4.5912      0.00000
    309       4.7677      0.00000
    310       4.9007      0.00000
```

The mean potential at the atoms differs from the perfect cell's so that +0.007 eV is added to each, and the perfect cell's highest filled level, 0.977 eV, is taken away. The shares are from VASP's projections on the atoms.

| Band | Level (eV) | Filling | Atoms spanned | Largest shares |
|---|---|---|---|---|
| 302 | 0.22 | 1.00 | 1.6 | Cu59 78%, S19 7%, Ag63 4% |
| 303 | 0.59 | 1.00 | 2.7 | Cu59 56%, S19 19%, Ag63 11% |
| 304 | 0.73 | 1.00 | 2.1 | Cu59 65%, S19 25%, Ag63 3% |
| 305 | 3.16 | 0.00 | 6.4 | Ag64 28%, Ga61 23%, Cu60 8% |

VASP's potentials at the atoms were these, in eV.

```
       1 -29.4991       2 -29.5410       3 -52.4167       4 -52.1639       5 -52.3507
       6 -52.2531       7 -52.4069       8 -52.5858       9 -52.3382      10 -52.1237
      11 -52.2042      12 -52.1023      13 -52.5041      14 -52.1255      15 -52.3861
      16 -52.5180      17 -52.3511      18 -52.1781      19 -91.1225      20 -96.8276
      21 -96.7355      22 -97.0941      23 -97.3903      24 -96.7766      25 -96.7859
      26 -97.5549      27 -97.1284      28 -96.4832      29 -97.7332      30 -96.8580
      31 -96.8140      32 -96.7902      33 -97.0470      34 -97.9087      35 -96.6465
      36 -96.7502      37 -96.8850      38 -97.0041      39 -96.7346      40 -97.0008
      41 -96.9812      42 -96.7639      43 -96.6965      44 -96.8742      45 -97.7273
      46 -97.2940      47 -96.5673      48 -97.6385      49 -97.0152      50 -96.7101
      51 -97.5649      52 -96.7143      53 -96.9808      54 -97.6976      55 -96.6190
      56 -96.7607      57 -96.8028      58 -97.0346      59 -73.2722      60 -73.7465
      61 -73.7124      62 -73.5269      63 -81.4880      64 -81.8176      65 -54.5990
      66 -54.8526      67 -54.8296      68 -54.6319      69 -54.9297      70 -54.7315
      71 -54.9295      72 -54.8302      73 -54.7715      74 -54.7785      75 -54.8168
      76 -54.8927      77 -54.9378      78 -54.5336      79 -54.7873      80 -55.0349
```

The point-charge model gives +0.249 eV for the images. Beyond 6.78 Å the 34 far atoms' potentials differ from the model's by −0.014 V, with a scatter of 0.030 V. So E_corr = 0.249 − (−1)(−0.014) = +0.235 eV.

E_defect − E_perfect = −921.4462 − (−922.7511) = 1.305 eV.

With the second sampling of k the same atoms gave this.

```
   1 F= -.92145182E+03 E0= -.92145182E+03  d E =-.459253E-32
```

There the difference is −921.4518 − (−922.7549) = 1.303 eV. The error bar is √(0.002² + 0.030² + 0.001²), which is rounded to 0.03 eV.

Against the pure elements, with E_F = 0, E_f = 1.305 + (0.235) + (−5.949) − (−7.876) + (−1)(−0.007) = 3.47 ± 0.03 eV. It becomes 3.47 + (−1.07) − (−0.76) = 3.17 eV when Cl-rich and 3.47 + (−1.66) − (−1.11) = 2.93 eV when Cl-poor.

##### Its transition levels

Its lowest states cross where E_F = (3.47 − (−0.25))/2 = 1.86 eV, from +1 to −1.

#### The Sr-on-Ag substitute, on site Ag1

##### Charge +1

VASP printed this energy after each step of the relaxation, in eV, and then these last iterations.

```
   1 F= -.91960968E+03 E0= -.91960968E+03  d E =-.525845E-15
   1 F= -.92090183E+03 E0= -.92090183E+03  d E =-.920902E+03
   2 F= -.92115720E+03 E0= -.92115720E+03  d E =-.921157E+03
   3 F= -.92137889E+03 E0= -.92137889E+03  d E =-.921379E+03
   4 F= -.92154695E+03 E0= -.92154695E+03  d E =-.921547E+03
   5 F= -.92166261E+03 E0= -.92166261E+03  d E =-.921663E+03
   6 F= -.92176490E+03 E0= -.92176490E+03  d E =-.921765E+03
   7 F= -.92177384E+03 E0= -.92177384E+03  d E =-.921774E+03
   8 F= -.92191491E+03 E0= -.92191491E+03  d E =-.921915E+03
   9 F= -.92193714E+03 E0= -.92193714E+03  d E =-.921937E+03
  10 F= -.92198215E+03 E0= -.92198215E+03  d E =-.921982E+03
  11 F= -.92200409E+03 E0= -.92200409E+03  d E =-.922004E+03
  12 F= -.92201551E+03 E0= -.92201551E+03  d E =-.922016E+03
  13 F= -.92202056E+03 E0= -.92202056E+03  d E =-.922021E+03
  14 F= -.92202392E+03 E0= -.92202392E+03  d E =-.922024E+03
  15 F= -.92202654E+03 E0= -.92202654E+03  d E =-.922027E+03
  16 F= -.92203002E+03 E0= -.92203002E+03  d E =-.922030E+03
  17 F= -.92203025E+03 E0= -.92203025E+03  d E =-.922030E+03
  18 F= -.92203207E+03 E0= -.92203207E+03  d E =-.922032E+03
  19 F= -.92203383E+03 E0= -.92203383E+03  d E =-.922034E+03
   1 F= -.92203622E+03 E0= -.92203622E+03  d E =-.419019E-52

       N       E                     dE             d eps       ncg     rms          rms(c)
...
DAV:   3    -0.922034791107E+03    0.34145E-01   -0.14899E-01   728   0.718E-01    0.373E-01
DAV:   4    -0.922036729205E+03   -0.19381E-02   -0.45143E-02   832   0.485E-01    0.438E-01
DAV:   5    -0.922036769283E+03   -0.40078E-04   -0.45220E-03   832   0.278E-01    0.256E-01
DAV:   6    -0.922036378872E+03    0.39041E-03   -0.50364E-04   432   0.111E-01    0.102E-01
DAV:   7    -0.922036240679E+03    0.13819E-03   -0.19829E-03   600   0.934E-02    0.855E-02
DAV:   8    -0.922036223134E+03    0.17544E-04   -0.38694E-04   408   0.519E-02
   1 F= -.92203622E+03 E0= -.92203622E+03  d E =-.419019E-52

  free  energy   TOTEN  =      -922.03622313 eV
  energy  without entropy=     -922.03622313  energy(sigma->0) =     -922.03622313
```

At this charge every ion could keep its nominal one. It started from the perfect crystal's positions, slightly shaken. In 21 steps F fell by 2.43 eV, E0 ended at −922.0362 eV, and the largest force ended at 0.045 eV/Å. Its electrons are even in number, and this run had no unpaired spins. The relaxation and the second sampling of k took 45 min of wall time on 16 CPU cores.

Its atoms are Li 1 to 2, Na 3 to 18, Cl 19 to 58, Cu 59 to 60, Ga 61 to 62, Sr 63, Ag 64 and Cs 65 to 80. These are the relaxed atoms nearest to the defect, and any others that moved far.

| Atom | From the defect (Å) | Offset x, y, z (Å) | Moved (Å) |
|---|---|---|---|
| Sr63 (the defect's) | 0.00 | 0.00 0.00 0.00 | 1.14 |
| Cl20 | 2.75 | 2.22 −0.35 −1.59 | 0.62 |
| Cl31 | 2.81 | −2.61 −0.01 1.05 | 0.38 |
| Cl29 | 2.81 | 1.56 1.88 1.40 | 0.26 |
| Cl26 | 2.93 | −0.75 2.40 −1.50 | 0.21 |
| Cu59 | 3.01 | −2.59 0.99 −1.18 | 1.25 |
| Cl42 | 3.05 | −1.74 −0.92 −2.33 | 0.45 |
| Ga62 | 3.27 | 0.75 −2.14 2.35 | 0.37 |
| Na4 | 3.68 | 2.16 2.50 −1.62 | 0.29 |
| Cs68 | 3.99 | 0.25 −3.83 −1.09 | 0.44 |
| Cs78 | 4.15 | −1.58 3.35 1.87 | 0.35 |
| Na13 | 4.27 | 4.04 0.62 1.22 | 0.25 |
| Cl48 | 4.40 | 3.32 −1.88 2.18 | 0.30 |
| Cs74 | 4.82 | 0.96 −0.66 −4.67 | 0.24 |
| Cl43 | 5.09 | −4.58 1.99 −1.01 | 0.32 |
| Cs79 | 6.06 | −4.20 1.00 −4.24 | 0.36 |

VASP's levels round the last filled one were these, in eV.

```
 k-point     1 :       0.2300   -0.1880    0.2080
  band No.  band energies     occupation
    298       0.5129      2.00000
    299       0.5772      2.00000
    300       0.6331      2.00000
    301       0.7519      2.00000
    302       0.9980      2.00000
    303       1.1057      2.00000
    304       4.1131      0.00000
    305       4.2454      0.00000
    306       4.5133      0.00000
    307       4.5750      0.00000
    308       4.7766      0.00000
    309       4.9016      0.00000
```

The mean potential at the atoms differs from the perfect cell's so that −0.027 eV is added to each, and the perfect cell's highest filled level, 0.977 eV, is taken away. The shares are from VASP's projections on the atoms.

| Band | Level (eV) | Filling | Atoms spanned | Largest shares |
|---|---|---|---|---|
| 303 | 0.10 | 1.00 | 1.4 | Cu60 85%, Cl22 5%, Cl51 4% |
| 304 | 3.11 | 0.00 | 6.6 | Ga62 32%, Sr63 17%, Cl54 8% |

VASP's potentials at the atoms were these, in eV.

```
       1 -29.4951       2 -29.3983       3 -52.2251       4 -52.2367       5 -52.5673
       6 -51.9411       7 -52.3002       8 -52.3231       9 -52.2894      10 -52.0153
      11 -52.4538      12 -52.0540      13 -52.3761      14 -52.0622      15 -52.2279
      16 -52.4163      17 -52.1500      18 -51.9490      19 -96.5907      20 -97.2022
      21 -96.8054      22 -97.1339      23 -96.6619      24 -96.8779      25 -97.4809
      26 -97.6016      27 -96.4835      28 -97.6249      29 -97.1768      30 -96.5560
      31 -97.4868      32 -96.6338      33 -96.8630      34 -97.7118      35 -96.5669
      36 -96.5085      37 -96.6239      38 -96.9583      39 -96.7326      40 -96.9147
      41 -97.0345      42 -97.6706      43 -97.7098      44 -96.7574      45 -97.6250
      46 -97.1514      47 -96.5224      48 -97.5216      49 -96.9384      50 -96.6870
      51 -97.4743      52 -96.6598      53 -96.8387      54 -97.7417      55 -96.5433
      56 -96.5731      57 -96.7520      58 -96.8596      59 -73.9134      60 -73.5273
      61 -73.5765      62 -73.4676      63 -44.0904      64 -81.6946      65 -54.7348
      66 -54.6737      67 -54.7073      68 -55.1132      69 -54.7718      70 -54.4822
      71 -54.6379      72 -54.8320      73 -54.6513      74 -54.8221      75 -54.7477
      76 -54.6575      77 -54.7605      78 -54.7578      79 -54.8952      80 -54.8430
```

The point-charge model gives +0.249 eV for the images. Beyond 6.78 Å the 36 far atoms' potentials differ from the model's by −0.003 V, with a scatter of 0.036 V. So E_corr = 0.249 − (+1)(−0.003) = +0.252 eV.

E_defect − E_perfect = −922.0362 − (−922.7511) = 0.715 eV.

With the second sampling of k the same atoms gave this.

```
   1 F= -.92203898E+03 E0= -.92203898E+03  d E =-.209095E-14
```

There the difference is −922.0390 − (−922.7549) = 0.716 eV. The error bar is √(0.001² + 0.036² + 0.004²), which is rounded to 0.04 eV.

Against the pure elements, with E_F = 0, E_f = 0.715 + (0.252) + (−21.045) − (−14.832) + (+1)(−0.007) = −5.25 ± 0.04 eV. It becomes −5.25 + (0.08) − (−6.18) = 1.01 eV when Cl-rich and −5.25 + (0.08) − (−5.01) = −0.16 eV when Cl-poor.

##### Charge 0

VASP printed this energy after each step of the relaxation, in eV, and then these last iterations.

```
   1 F= -.91779346E+03 E0= -.91779346E+03  d E =-.583578E-06  mag=     1.0000
   1 F= -.91817406E+03 E0= -.91817406E+03  d E =-.918174E+03  mag=     1.0002
   2 F= -.91828486E+03 E0= -.91828486E+03  d E =-.918285E+03  mag=     0.9994
   3 F= -.91836144E+03 E0= -.91836144E+03  d E =-.918361E+03  mag=     0.9999
   4 F= -.91841695E+03 E0= -.91841695E+03  d E =-.918417E+03  mag=     0.9995
   5 F= -.91845525E+03 E0= -.91845525E+03  d E =-.918455E+03  mag=     1.0013
   6 F= -.91848213E+03 E0= -.91848213E+03  d E =-.918482E+03  mag=     0.9999
   7 F= -.91850000E+03 E0= -.91850000E+03  d E =-.918500E+03  mag=     0.9991
   8 F= -.91850714E+03 E0= -.91850714E+03  d E =-.918507E+03  mag=     0.9996
   9 F= -.91851256E+03 E0= -.91851256E+03  d E =-.918513E+03  mag=     0.9997
  10 F= -.91851628E+03 E0= -.91851628E+03  d E =-.918516E+03  mag=     1.0002
  11 F= -.91851882E+03 E0= -.91851882E+03  d E =-.918519E+03  mag=     0.9999
  12 F= -.91852156E+03 E0= -.91852156E+03  d E =-.918522E+03  mag=     1.0003
  13 F= -.91850615E+03 E0= -.91850615E+03  d E =-.918506E+03  mag=     1.0000
  14 F= -.91852656E+03 E0= -.91852656E+03  d E =-.918527E+03  mag=     0.9999
  15 F= -.91852845E+03 E0= -.91852845E+03  d E =-.918528E+03  mag=     1.0001
  16 F= -.91853332E+03 E0= -.91853332E+03  d E =-.918533E+03  mag=     1.0000
  17 F= -.91854179E+03 E0= -.91854179E+03  d E =-.918542E+03  mag=     0.9999
  18 F= -.91854726E+03 E0= -.91854726E+03  d E =-.918547E+03  mag=     1.0000
  19 F= -.91854480E+03 E0= -.91854480E+03  d E =-.918545E+03  mag=     0.9998
  20 F= -.91859429E+03 E0= -.91859429E+03  d E =-.918594E+03  mag=     1.0002
  21 F= -.91862630E+03 E0= -.91862630E+03  d E =-.918626E+03  mag=     1.0004
  22 F= -.91865619E+03 E0= -.91865619E+03  d E =-.918656E+03  mag=     0.9999
  23 F= -.91867723E+03 E0= -.91867723E+03  d E =-.918677E+03  mag=     1.0001
  24 F= -.91870607E+03 E0= -.91870607E+03  d E =-.918706E+03  mag=     1.0000
  25 F= -.91872080E+03 E0= -.91872080E+03  d E =-.918721E+03  mag=     1.0000
  26 F= -.91872999E+03 E0= -.91872999E+03  d E =-.918730E+03  mag=     1.0000
  27 F= -.91873211E+03 E0= -.91873211E+03  d E =-.918732E+03  mag=     1.0001
  28 F= -.91873873E+03 E0= -.91873873E+03  d E =-.918739E+03  mag=     1.0000
  29 F= -.91874237E+03 E0= -.91874237E+03  d E =-.918742E+03  mag=     1.0000
  30 F= -.91873997E+03 E0= -.91873997E+03  d E =-.918740E+03  mag=     1.0000
  31 F= -.91874547E+03 E0= -.91874547E+03  d E =-.918745E+03  mag=     1.0000
   1 F= -.91874676E+03 E0= -.91874676E+03  d E =-.459700E-41  mag=     1.0000

       N       E                     dE             d eps       ncg     rms          rms(c)
...
DAV:   4    -0.918749484214E+03   -0.21625E-02   -0.12761E-01  1760   0.104E+00    0.744E-01
DAV:   5    -0.918749241549E+03    0.24266E-03   -0.16460E-02  1872   0.498E-01    0.514E-01
DAV:   6    -0.918747864380E+03    0.13772E-02   -0.21332E-03  1280   0.113E-01    0.236E-01
DAV:   7    -0.918746843147E+03    0.10212E-02   -0.27119E-03  1328   0.129E-01    0.135E-01
DAV:   8    -0.918746772790E+03    0.70356E-04   -0.19110E-03  1528   0.973E-02    0.115E-01
DAV:   9    -0.918746758538E+03    0.14252E-04   -0.23475E-04   816   0.415E-02
   1 F= -.91874676E+03 E0= -.91874676E+03  d E =-.459700E-41  mag=     1.0000

  free  energy   TOTEN  =      -918.74675854 eV
  energy  without entropy=     -918.74675854  energy(sigma->0) =     -918.74675854
```

It has 1 electron more than the nominal charges would give. It started from PET-MAD's structure, with the bonds round one or two ions bent to hold the extra charge, slightly shaken. In 33 steps F fell by 0.95 eV, E0 ended at −918.7468 eV, and the largest force ended at 0.027 eV/Å. The cell's moment is 1.00 μB. The relaxation and the second sampling of k took 96 min of wall time on 16 CPU cores.

Its atoms are Li 1 to 2, Na 3 to 18, Cl 19 to 58, Cu 59 to 60, Ga 61 to 62, Sr 63, Ag 64 and Cs 65 to 80. These are the relaxed atoms nearest to the defect, and any others that moved far or hold much spin, with the moments that VASP found in their spheres.

| Atom | From the defect (Å) | Offset x, y, z (Å) | Moved (Å) | Moment (μB) |
|---|---|---|---|---|
| Sr63 (the defect's) | 0.00 | 0.00 0.00 0.00 | 1.51 | 0.03 |
| Cl20 | 2.79 | 2.41 0.00 −1.41 | 0.94 | 0.01 |
| Cl31 | 2.87 | −2.51 0.20 1.38 | 0.41 | 0.00 |
| Cl29 | 2.90 | 1.46 1.98 1.54 | 0.41 | 0.00 |
| Cl42 | 2.90 | −1.59 −1.26 −2.08 | 0.36 | 0.00 |
| Cl26 | 2.96 | −0.86 2.49 −1.37 | 0.07 | 0.00 |
| Ga62 | 3.14 | 0.93 −1.79 2.41 | 0.58 | 0.22 |
| Cu59 | 3.18 | −2.61 1.79 −0.26 | 1.74 | 0.00 |
| Na4 | 3.72 | 2.17 2.74 −1.27 | 0.40 | 0.00 |
| Cs68 | 4.12 | 0.10 −4.07 −0.64 | 0.76 | 0.02 |
| Na13 | 4.29 | 3.96 0.76 1.46 | 0.23 | 0.00 |
| Cs78 | 4.51 | −1.46 3.49 2.44 | 0.56 | 0.00 |
| Cs74 | 4.53 | 0.95 −0.62 −4.39 | 0.37 | 0.00 |
| Cl48 | 4.79 | 3.61 −1.71 2.66 | 0.23 | 0.01 |
| Cl27 | 5.15 | −2.91 −4.23 0.43 | 0.43 | 0.00 |
| Cl23 | 5.38 | 4.73 2.54 −0.33 | 0.35 | 0.00 |
| Cs69 | 5.52 | 1.85 1.05 5.09 | 0.35 | 0.01 |
| Cl47 | 6.09 | −2.87 5.37 0.13 | 0.33 | 0.00 |
| Cl54 | 6.31 | 0.37 −2.17 5.92 | 0.82 | 0.02 |
| Na16 | 6.40 | 2.81 −2.79 5.03 | 1.09 | 0.00 |
| Cl40 | 7.78 | −7.75 −0.11 −0.74 | 0.37 | 0.00 |
| Cl56 | 7.96 | 1.32 −1.52 −7.70 | 0.51 | 0.00 |
| Cs80 | 8.10 | 1.30 2.03 −7.73 | 0.33 | 0.00 |
| Cu60 | 8.26 | 8.20 0.38 −0.88 | 0.55 | 0.00 |

These pairs are much closer than any of their kind in the perfect crystal: Li–Cu at 3.17 Å.

VASP's levels round the last filled one were these, in eV.

```
 spin component 1
 k-point     1 :       0.2300   -0.1880    0.2080
  band No.  band energies     occupation
    299       0.7648      1.00000
    300       0.8201      1.00000
    301       0.9917      1.00000
    302       1.0671      1.00000
    303       1.2611      1.00000
    304       2.8106      1.00000
    305       4.2037      0.00000
    306       4.3687      0.00000
    307       4.4487      0.00000
    308       4.6840      0.00000
    309       4.8054      0.00000
    310       4.9451      0.00000
 spin component 2
 k-point     1 :       0.2300   -0.1880    0.2080
  band No.  band energies     occupation
    298       0.3602      1.00000
    299       0.7650      1.00000
    300       0.8203      1.00000
    301       0.9919      1.00000
    302       1.0676      1.00000
    303       1.2615      1.00000
    304       4.1944      0.00000
    305       4.2227      0.00000
    306       4.4511      0.00000
    307       4.5806      0.00000
    308       4.6943      0.00000
    309       4.8722      0.00000
```

The mean potential at the atoms differs from the perfect cell's so that −0.018 eV is added to each, and the perfect cell's highest filled level, 0.977 eV, is taken away. The shares are from VASP's projections on the atoms.

| Spin | Band | Level (eV) | Filling | Atoms spanned | Largest shares |
|---|---|---|---|---|---|
| up | 303 | 0.27 | 1.00 | 1.3 | Cu60 87%, Cl51 4%, Cl46 3% |
| up | 304 | 1.82 | 1.00 | 2.4 | Ga62 63%, Sr63 10%, Cl54 6% |
| up | 305 | 3.21 | 0.00 | 6.1 | Ga61 29%, Ag64 25%, Cl51 6% |
| down | 303 | 0.27 | 1.00 | 1.3 | Cu60 87%, Cl51 4%, Cl46 3% |
| down | 304 | 3.20 | 0.00 | 7.5 | Ga62 30%, Ga61 13%, Ag64 12% |

E_defect − E_perfect = −918.7468 − (−922.7511) = 4.004 eV.

With the second sampling of k the same atoms gave this.

```
   1 F= -.91874917E+03 E0= -.91874917E+03  d E =-.663733E-13  mag=     1.0000
```

There the difference is −918.7492 − (−922.7549) = 4.006 eV. The error bar is √(0.001² + 0.002²), which is rounded to 0.01 eV.

Against the pure elements, with E_F = 0, E_f = 4.004 + (−21.045) − (−14.832) = −2.21 ± 0.01 eV. It becomes −2.21 + (0.08) − (−6.18) = 4.06 eV when Cl-rich and −2.21 + (0.08) − (−5.01) = 2.88 eV when Cl-poor.

##### Charge −1

VASP printed this energy after each step of the relaxation, in eV, and then these last iterations.

```
   1 F= -.91448285E+03 E0= -.91448003E+03  d E =-.564236E-02
   1 F= -.91466520E+03 E0= -.91466322E+03  d E =-.914665E+03
   2 F= -.91471594E+03 E0= -.91471590E+03  d E =-.914716E+03
   3 F= -.91474456E+03 E0= -.91474456E+03  d E =-.914745E+03
   4 F= -.91476021E+03 E0= -.91476021E+03  d E =-.914760E+03
   5 F= -.91476785E+03 E0= -.91476785E+03  d E =-.914768E+03
   6 F= -.91477184E+03 E0= -.91477184E+03  d E =-.914772E+03
   7 F= -.91477429E+03 E0= -.91477429E+03  d E =-.914774E+03
   8 F= -.91477776E+03 E0= -.91477776E+03  d E =-.914778E+03
   9 F= -.91477784E+03 E0= -.91477784E+03  d E =-.914778E+03
  10 F= -.91478002E+03 E0= -.91478002E+03  d E =-.914780E+03
  11 F= -.91477981E+03 E0= -.91477981E+03  d E =-.914780E+03
  12 F= -.91478135E+03 E0= -.91478135E+03  d E =-.914781E+03
   1 F= -.91477978E+03 E0= -.91477978E+03  d E =-.749376E-12

       N       E                     dE             d eps       ncg     rms          rms(c)
...
DAV:   4    -0.914785212962E+03   -0.97384E-02   -0.37917E-01   840   0.122E+00    0.115E+00
DAV:   5    -0.914785297833E+03   -0.84871E-04   -0.33779E-02   856   0.565E-01    0.796E-01
DAV:   6    -0.914781933209E+03    0.33646E-02   -0.58878E-03   768   0.271E-01    0.387E-01
DAV:   7    -0.914779977704E+03    0.19555E-02   -0.74171E-03   792   0.261E-01    0.199E-01
DAV:   8    -0.914779786822E+03    0.19088E-03   -0.25855E-03   768   0.125E-01    0.221E-01
DAV:   9    -0.914779775820E+03    0.11002E-04   -0.85741E-04   552   0.558E-02
   1 F= -.91477978E+03 E0= -.91477978E+03  d E =-.749376E-12

  free  energy   TOTEN  =      -914.77977582 eV
  energy  without entropy=     -914.77977582  energy(sigma->0) =     -914.77977582
```

It has 2 electrons more than the nominal charges would give. It started from the neutral state's atoms. In 14 steps F fell by 0.30 eV, E0 ended at −914.7798 eV, and the largest force ended at 0.041 eV/Å. Its electrons are even in number, and this run had no unpaired spins. The relaxation and the second sampling of k took 42 min of wall time on 16 CPU cores.

Its atoms are Li 1 to 2, Na 3 to 18, Cl 19 to 58, Cu 59 to 60, Ga 61 to 62, Sr 63, Ag 64 and Cs 65 to 80. These are the relaxed atoms nearest to the defect, and any others that moved far.

| Atom | From the defect (Å) | Offset x, y, z (Å) | Moved (Å) |
|---|---|---|---|
| Sr63 (the defect's) | 0.00 | 0.00 0.00 0.00 | 1.51 |
| Cl20 | 2.80 | 2.31 0.15 −1.57 | 1.08 |
| Cl31 | 2.92 | −2.57 0.21 1.37 | 0.37 |
| Cl29 | 2.93 | 1.39 2.09 1.50 | 0.41 |
| Cl42 | 2.93 | −1.66 −1.24 −2.08 | 0.37 |
| Cl26 | 3.07 | −0.92 2.59 −1.37 | 0.10 |
| Ga62 | 3.07 | 1.02 −1.62 2.41 | 0.64 |
| Cu59 | 3.21 | −2.63 1.82 −0.25 | 1.70 |
| Na4 | 3.71 | 2.06 2.81 −1.28 | 0.40 |
| Cs68 | 4.06 | 0.06 −4.03 −0.54 | 0.76 |
| Na13 | 4.19 | 3.83 0.77 1.50 | 0.16 |
| Cs78 | 4.55 | −1.54 3.52 2.43 | 0.54 |
| Cs74 | 4.55 | 0.81 −0.59 −4.44 | 0.44 |
| Cl48 | 5.02 | 3.86 −1.69 2.73 | 0.44 |
| Cl27 | 5.18 | −2.99 −4.21 0.43 | 0.42 |
| Cl23 | 5.32 | 4.65 2.57 −0.31 | 0.34 |
| Cs69 | 5.54 | 1.78 1.11 5.12 | 0.32 |
| Na16 | 6.13 | 2.51 −2.61 4.94 | 1.36 |
| Cl54 | 6.54 | 0.15 −2.21 6.15 | 1.10 |
| Cl36 | 6.96 | −3.02 −4.03 4.81 | 0.32 |
| Cl53 | 7.36 | −2.37 −2.51 −6.50 | 0.34 |
| Cl40 | 7.83 | −7.80 −0.09 −0.73 | 0.35 |
| Cl56 | 7.96 | 1.33 −1.51 −7.70 | 0.58 |
| Cs80 | 8.10 | 1.18 2.03 −7.75 | 0.41 |

These pairs are much closer than any of their kind in the perfect crystal: Na–Ga at 3.11 Å and Li–Cu at 3.22 Å.

VASP's levels round the last filled one were these, in eV.

```
 k-point     1 :       0.2300   -0.1880    0.2080
  band No.  band energies     occupation
    299       0.6897      2.00000
    300       0.7417      2.00000
    301       0.9070      2.00000
    302       1.0068      2.00000
    303       1.1927      2.00000
    304       3.8212      2.00000
    305       4.1308      0.00000
    306       4.3452      0.00000
    307       4.5469      0.00000
    308       4.6137      0.00000
    309       4.8237      0.00000
    310       4.9956      0.00000
```

The mean potential at the atoms differs from the perfect cell's so that −0.007 eV is added to each, and the perfect cell's highest filled level, 0.977 eV, is taken away. The shares are from VASP's projections on the atoms.

| Band | Level (eV) | Filling | Atoms spanned | Largest shares |
|---|---|---|---|---|
| 303 | 0.21 | 1.00 | 1.3 | Cu60 87%, Cl51 4%, Cl46 3% |
| 304 | 2.84 | 1.00 | 2.6 | Ga62 60%, Sr63 14%, Cs68 6% |
| 305 | 3.15 | 0.00 | 5.2 | Ga61 32%, Ag64 27%, Cl45 6% |

VASP's potentials at the atoms were these, in eV.

```
       1 -29.7791       2 -29.5682       3 -52.3478       4 -52.2903       5 -52.9287
       6 -52.1265       7 -52.3032       8 -52.5417       9 -52.4560      10 -52.0142
      11 -52.2531      12 -52.2308      13 -52.4327      14 -52.1356      15 -52.0951
      16 -52.0260      17 -52.1877      18 -52.0947      19 -96.6279      20 -96.9090
      21 -97.0360      22 -97.1825      23 -96.6636      24 -96.9178      25 -96.6920
      26 -98.0048      27 -96.5738      28 -97.9329      29 -97.0606      30 -96.7563
      31 -97.8168      32 -96.7332      33 -96.9889      34 -97.9607      35 -96.6425
      36 -96.5678      37 -96.7495      38 -97.0814      39 -96.6598      40 -97.4319
      41 -96.9629      42 -97.1327      43 -98.0505      44 -96.9771      45 -97.8875
      46 -97.1517      47 -96.7408      48 -96.7760      49 -97.2288      50 -96.6905
      51 -97.3964      52 -96.8800      53 -96.7893      54 -96.2326      55 -96.4235
      56 -96.5384      57 -96.7687      58 -97.0149      59 -74.4553      60 -73.3747
      61 -73.8784      62 -71.5198      63 -43.4833      64 -81.9818      65 -55.0895
      66 -54.7164      67 -54.7178      68 -54.5121      69 -54.6239      70 -54.7389
      71 -54.7779      72 -54.6874      73 -54.7036      74 -54.8421      75 -54.7245
      76 -54.9195      77 -55.1159      78 -54.9402      79 -54.8193      80 -54.9378
```

Cl54, 6.5 Å away, lies 1.6 V from the far atoms' median. So the alignment leaves out Na15.

The point-charge model gives +0.249 eV for the images. Beyond 6.78 Å the 35 remaining far atoms' potentials differ from the model's by −0.065 V, with a scatter of 0.139 V. So E_corr = 0.249 − (−1)(−0.065) = +0.184 eV.

E_defect − E_perfect = −914.7798 − (−922.7511) = 7.971 eV.

With the second sampling of k the same atoms gave this.

```
   1 F= -.91477700E+03 E0= -.91477700E+03  d E =-.767522E-14
```

There the difference is −914.7770 − (−922.7549) = 7.978 eV. The error bar is √(0.007² + 0.139² + 0.003²), which is rounded to 0.14 eV.

Against the pure elements, with E_F = 0, E_f = 7.971 + (0.184) + (−21.045) − (−14.832) + (−1)(−0.007) = 1.95 ± 0.14 eV. It becomes 1.95 + (0.08) − (−6.18) = 8.21 eV when Cl-rich and 1.95 + (0.08) − (−5.01) = 7.04 eV when Cl-poor.

##### Its transition levels

Its lowest states cross where E_F = (−2.21 − (−5.25))/1 = 3.04 eV, from +1 to 0 and E_F = (1.95 − (−2.21))/1 = 4.16 eV, from 0 to −1.

#### The Zn-on-Cu substitute, on site Cu1

##### Charge +1

VASP printed this energy after each step of the relaxation, in eV, and then these last iterations.

```
   1 F= -.92253454E+03 E0= -.92253454E+03  d E =-.765829E-27
   1 F= -.92292275E+03 E0= -.92292275E+03  d E =-.922923E+03
   2 F= -.92303185E+03 E0= -.92303185E+03  d E =-.923032E+03
   3 F= -.92313085E+03 E0= -.92313085E+03  d E =-.923131E+03
   4 F= -.92322821E+03 E0= -.92322821E+03  d E =-.923228E+03
   5 F= -.92330993E+03 E0= -.92330993E+03  d E =-.923310E+03
   6 F= -.92336022E+03 E0= -.92336022E+03  d E =-.923360E+03
   7 F= -.92331812E+03 E0= -.92331812E+03  d E =-.923318E+03
   8 F= -.92340153E+03 E0= -.92340153E+03  d E =-.923402E+03
   9 F= -.92341263E+03 E0= -.92341263E+03  d E =-.923413E+03
  10 F= -.92342275E+03 E0= -.92342275E+03  d E =-.923423E+03
  11 F= -.92342756E+03 E0= -.92342756E+03  d E =-.923428E+03
  12 F= -.92343079E+03 E0= -.92343079E+03  d E =-.923431E+03
  13 F= -.92342896E+03 E0= -.92342896E+03  d E =-.923429E+03
  14 F= -.92343432E+03 E0= -.92343432E+03  d E =-.923434E+03
  15 F= -.92343550E+03 E0= -.92343550E+03  d E =-.923436E+03
   1 F= -.92343626E+03 E0= -.92343626E+03  d E =-.103755E-18

       N       E                     dE             d eps       ncg     rms          rms(c)
...
DAV:   3    -0.923435097285E+03    0.28687E-01   -0.11751E-01   712   0.628E-01    0.366E-01
DAV:   4    -0.923436851979E+03   -0.17547E-02   -0.43614E-02   824   0.419E-01    0.410E-01
DAV:   5    -0.923436844686E+03    0.72927E-05   -0.34241E-03   784   0.201E-01    0.260E-01
DAV:   6    -0.923436490274E+03    0.35441E-03   -0.42611E-04   392   0.981E-02    0.119E-01
DAV:   7    -0.923436316095E+03    0.17418E-03   -0.16660E-03   632   0.788E-02    0.869E-02
DAV:   8    -0.923436259907E+03    0.56188E-04   -0.24307E-04   352   0.438E-02
   1 F= -.92343626E+03 E0= -.92343626E+03  d E =-.103755E-18

  free  energy   TOTEN  =      -923.43625991 eV
  energy  without entropy=     -923.43625991  energy(sigma->0) =     -923.43625991
```

At this charge every ion could keep its nominal one. It started from the perfect crystal's positions, slightly shaken. In 17 steps F fell by 0.90 eV, E0 ended at −923.4363 eV, and the largest force ended at 0.023 eV/Å. Its electrons are even in number, and this run had no unpaired spins. The relaxation and the second sampling of k took 37 min of wall time on 16 CPU cores.

Its atoms are Li 1 to 2, Na 3 to 18, Cl 19 to 58, Cu 59, Zn 60, Ga 61 to 62, Ag 63 to 64 and Cs 65 to 80. These are the relaxed atoms nearest to the defect, and any others that moved far.

| Atom | From the defect (Å) | Offset x, y, z (Å) | Moved (Å) |
|---|---|---|---|
| Zn60 (the defect's) | 0.00 | 0.00 0.00 0.00 | 0.66 |
| Cl26 | 2.24 | 0.03 2.20 −0.43 | 0.17 |
| Cl31 | 2.27 | −1.09 −0.45 1.94 | 0.48 |
| Cl42 | 2.28 | −0.85 −1.44 −1.55 | 0.19 |
| Cl20 | 2.33 | 2.25 −0.61 0.08 | 0.49 |
| Ag63 | 3.22 | 1.44 −0.43 2.85 | 0.48 |
| Na4 | 3.62 | 2.86 2.21 −0.16 | 0.13 |
| Cs68 | 4.03 | 1.05 −3.88 0.30 | 0.15 |
| Cs74 | 4.06 | 2.05 −0.98 −3.36 | 0.27 |
| Cl29 | 4.09 | 2.44 1.85 2.72 | 0.10 |
| Cl43 | 4.12 | −3.61 1.91 0.59 | 0.06 |
| Cs79 | 4.21 | −3.21 0.80 −2.61 | 0.11 |
| Cs78 | 4.27 | −0.78 3.01 2.94 | 0.18 |
| Cs65 | 4.35 | −3.62 −2.39 0.31 | 0.04 |

VASP's levels round the last filled one were these, in eV.

```
 k-point     1 :       0.2300   -0.1880    0.2080
  band No.  band energies     occupation
    299       0.1972      2.00000
    300       0.4044      2.00000
    301       0.4928      2.00000
    302       0.5615      2.00000
    303       0.9374      2.00000
    304       1.0645      2.00000
    305       4.0906      0.00000
    306       4.1692      0.00000
    307       4.3694      0.00000
    308       4.5776      0.00000
    309       4.6783      0.00000
    310       4.8034      0.00000
```

The mean potential at the atoms differs from the perfect cell's so that +0.016 eV is added to each, and the perfect cell's highest filled level, 0.977 eV, is taken away. The shares are from VASP's projections on the atoms.

| Band | Level (eV) | Filling | Atoms spanned | Largest shares |
|---|---|---|---|---|
| 304 | 0.10 | 1.00 | 1.4 | Cu59 84%, Cl22 5%, Cl46 4% |
| 305 | 3.13 | 0.00 | 10.7 | Ga62 17%, Ag64 15%, Ag63 14% |

VASP's potentials at the atoms were these, in eV.

```
       1 -29.3778       2 -29.5341       3 -52.1865       4 -52.2166       5 -52.4405
       6 -51.9954       7 -52.2802       8 -52.4105       9 -52.2622      10 -51.9928
      11 -52.3293      12 -52.0219      13 -52.6987      14 -52.0711      15 -52.2639
      16 -52.4101      17 -52.1667      18 -51.9835      19 -96.7202      20 -98.0296
      21 -96.8915      22 -97.1586      23 -96.8426      24 -96.7290      25 -97.8095
      26 -97.8183      27 -96.5283      28 -97.6469      29 -97.3038      30 -96.6023
      31 -97.9790      32 -96.7567      33 -96.8700      34 -97.7787      35 -96.5705
      36 -96.5998      37 -96.6894      38 -96.8566      39 -96.6681      40 -96.9323
      41 -96.9440      42 -97.9819      43 -96.6733      44 -96.7573      45 -97.6195
      46 -97.1528      47 -96.3889      48 -97.7752      49 -96.9484      50 -96.6376
      51 -97.5007      52 -96.6621      53 -96.8828      54 -97.9008      55 -96.5172
      56 -96.6081      57 -96.7221      58 -96.8766      59 -73.6182      60 -43.7821
      61 -73.6189      62 -73.7793      63 -82.0749      64 -81.7312      65 -54.8657
      66 -54.7150      67 -54.7463      68 -54.9159      69 -54.8449      70 -54.6010
      71 -54.7138      72 -54.9553      73 -54.9468      74 -54.9072      75 -54.6498
      76 -54.6411      77 -54.7542      78 -54.6960      79 -54.8028      80 -54.9252
```

The point-charge model gives +0.249 eV for the images. Beyond 6.78 Å the 37 far atoms' potentials differ from the model's by +0.029 V, with a scatter of 0.039 V. So E_corr = 0.249 − (+1)(0.029) = +0.220 eV.

E_defect − E_perfect = −923.4363 − (−922.7511) = −0.685 eV.

With the second sampling of k the same atoms gave this.

```
   1 F= -.92344047E+03 E0= -.92344047E+03  d E =-.167573E-16
```

There the difference is −923.4405 − (−922.7549) = −0.686 eV. The error bar is √(0.000² + 0.039² + 0.003²), which is rounded to 0.04 eV.

Against the pure elements, with E_F = 0, E_f = −0.685 + (0.220) + (−10.538) − (−8.558) + (+1)(−0.007) = −2.45 ± 0.04 eV. It becomes −2.45 + (0.08) − (−1.65) = −0.72 eV when Cl-rich and −2.45 + (0.08) − (−0.48) = −1.89 eV when Cl-poor.

##### Charge 0

VASP printed this energy after each step of the relaxation, in eV, and then these last iterations.

```
   1 F= -.91936337E+03 E0= -.91936337E+03  d E =-.690853E-07  mag=     1.0000
   1 F= -.91973955E+03 E0= -.91973955E+03  d E =-.919740E+03  mag=     1.0000
   2 F= -.91990614E+03 E0= -.91990614E+03  d E =-.919906E+03  mag=     1.0000
   3 F= -.91997944E+03 E0= -.91997944E+03  d E =-.919979E+03  mag=     1.0000
   4 F= -.92003624E+03 E0= -.92003624E+03  d E =-.920036E+03  mag=     1.0000
   5 F= -.92007013E+03 E0= -.92007013E+03  d E =-.920070E+03  mag=     1.0000
   6 F= -.92008549E+03 E0= -.92008549E+03  d E =-.920085E+03  mag=     1.0000
   7 F= -.92009731E+03 E0= -.92009731E+03  d E =-.920097E+03  mag=     1.0000
   8 F= -.92010415E+03 E0= -.92010415E+03  d E =-.920104E+03  mag=     1.0000
   9 F= -.92010975E+03 E0= -.92010975E+03  d E =-.920110E+03  mag=     1.0000
  10 F= -.92011354E+03 E0= -.92011354E+03  d E =-.920114E+03  mag=     1.0000
  11 F= -.92011619E+03 E0= -.92011619E+03  d E =-.920116E+03  mag=     1.0000
  12 F= -.92011943E+03 E0= -.92011943E+03  d E =-.920119E+03  mag=     1.0000
  13 F= -.92012107E+03 E0= -.92012107E+03  d E =-.920121E+03  mag=     1.0000
  14 F= -.92012393E+03 E0= -.92012393E+03  d E =-.920124E+03  mag=     1.0000
  15 F= -.92012621E+03 E0= -.92012621E+03  d E =-.920126E+03  mag=     1.0000
  16 F= -.92011163E+03 E0= -.92011163E+03  d E =-.920112E+03  mag=     1.0000
  17 F= -.92012962E+03 E0= -.92012962E+03  d E =-.920130E+03  mag=     1.0000
  18 F= -.92013040E+03 E0= -.92013040E+03  d E =-.920130E+03  mag=     1.0000
  19 F= -.92012542E+03 E0= -.92012542E+03  d E =-.920125E+03  mag=     1.0000
  20 F= -.92013048E+03 E0= -.92013048E+03  d E =-.920130E+03  mag=     1.0000
   1 F= -.92013178E+03 E0= -.92013178E+03  d E =-.534524E-36  mag=     1.0000
   1 F= -.92008739E+03 E0= -.92008739E+03  d E =-.973432E-31  mag=     1.0000
   1 F= -.92013227E+03 E0= -.92013227E+03  d E =-.143846E-33  mag=     1.0000

       N       E                     dE             d eps       ncg     rms          rms(c)
...
DAV:   8    -0.920142757171E+03    0.27429E-01   -0.11152E-01  1584   0.807E-01    0.107E+00
DAV:   9    -0.920138804418E+03    0.39528E-02   -0.23944E-02  1632   0.431E-01    0.721E-01
DAV:  10    -0.920133765221E+03    0.50392E-02   -0.15014E-02  1664   0.350E-01    0.381E-01
DAV:  11    -0.920132747224E+03    0.10180E-02   -0.98708E-03  1568   0.236E-01    0.184E-01
DAV:  12    -0.920132404029E+03    0.34319E-03   -0.26661E-03  1344   0.134E-01    0.119E-01
DAV:  13    -0.920132272845E+03    0.13118E-03   -0.12455E-03  1176   0.826E-02
   1 F= -.92013227E+03 E0= -.92013227E+03  d E =-.143846E-33  mag=     1.0000

  free  energy   TOTEN  =      -920.13227285 eV
  energy  without entropy=     -920.13227285  energy(sigma->0) =     -920.13227285
```

It has 1 electron more than the nominal charges would give. It started from PET-MAD's structure, with the bonds round one or two ions bent to hold the extra charge, slightly shaken. In 24 steps F fell by 0.77 eV, E0 ended at −920.1323 eV, and the largest force ended at 0.031 eV/Å. The cell's moment is 1.00 μB. The relaxation and the second sampling of k took 83 min of wall time on 16 CPU cores.

Its atoms are Li 1 to 2, Na 3 to 18, Cl 19 to 58, Cu 59, Zn 60, Ga 61 to 62, Ag 63 to 64 and Cs 65 to 80. These are the relaxed atoms nearest to the defect, and any others that moved far or hold much spin, with the moments that VASP found in their spheres.

| Atom | From the defect (Å) | Offset x, y, z (Å) | Moved (Å) | Moment (μB) |
|---|---|---|---|---|
| Zn60 (the defect's) | 0.00 | 0.00 0.00 0.00 | 0.65 | 0.00 |
| Cl26 | 2.25 | −0.01 2.20 −0.46 | 0.15 | 0.00 |
| Cl31 | 2.26 | −1.12 −0.48 1.90 | 0.44 | 0.02 |
| Cl42 | 2.29 | −0.88 −1.41 −1.58 | 0.14 | 0.00 |
| Cl20 | 2.32 | 2.24 −0.57 −0.04 | 0.48 | 0.00 |
| Ag63 | 3.31 | 1.52 −0.49 2.90 | 0.65 | 0.12 |
| Na4 | 3.60 | 2.83 2.22 −0.21 | 0.11 | 0.00 |
| Cs68 | 3.98 | 1.02 −3.83 0.35 | 0.17 | 0.00 |
| Cl29 | 4.03 | 2.40 1.91 2.61 | 0.14 | 0.02 |
| Cs74 | 4.08 | 1.99 −0.96 −3.43 | 0.25 | 0.00 |
| Cl43 | 4.12 | −3.65 1.86 0.47 | 0.03 | 0.00 |
| Cs78 | 4.24 | −0.82 2.99 2.90 | 0.16 | 0.00 |
| Cs79 | 4.33 | −3.24 0.78 −2.77 | 0.12 | 0.00 |
| Cs65 | 4.35 | −3.65 −2.35 0.25 | 0.05 | 0.00 |
| Ga62 | 5.12 | 2.34 −2.67 3.69 | 0.55 | 0.22 |
| Cl25 | 6.21 | 1.16 −4.89 3.64 | 0.55 | 0.06 |
| Cl48 | 6.68 | 5.14 −1.93 3.81 | 0.82 | 0.04 |

VASP's levels round the last filled one were these, in eV.

```
 spin component 1
 k-point     1 :       0.2300   -0.1880    0.2080
  band No.  band energies     occupation
    300       0.3694      1.00000
    301       0.4445      1.00000
    302       0.5498      1.00000
    303       0.8897      1.00000
    304       1.0273      1.00000
    305       2.4701      1.00000
    306       4.2073      0.00000
    307       4.3319      0.00000
    308       4.4885      0.00000
    309       4.5532      0.00000
    310       4.8198      0.00000
    311       4.9100      0.00000
 spin component 2
 k-point     1 :       0.2300   -0.1880    0.2080
  band No.  band energies     occupation
    299       0.2961      1.00000
    300       0.3713      1.00000
    301       0.4446      1.00000
    302       0.5508      1.00000
    303       0.8903      1.00000
    304       1.0278      1.00000
    305       3.4819      0.00000
    306       4.2097      0.00000
    307       4.3941      0.00000
    308       4.5225      0.00000
    309       4.7359      0.00000
    310       4.8663      0.00000
```

The mean potential at the atoms differs from the perfect cell's so that +0.003 eV is added to each, and the perfect cell's highest filled level, 0.977 eV, is taken away. The shares are from VASP's projections on the atoms.

| Spin | Band | Level (eV) | Filling | Atoms spanned | Largest shares |
|---|---|---|---|---|---|
| up | 305 | 1.50 | 1.00 | 4.1 | Ga62 39%, Ag63 27%, Cl25 11% |
| up | 306 | 3.23 | 0.00 | 5.9 | Ga61 28%, Ag64 27%, Cl51 8% |
| down | 304 | 0.05 | 1.00 | 1.4 | Cu59 84%, Cl22 5%, Cl51 4% |
| down | 305 | 2.51 | 0.00 | 4.3 | Ga62 35%, Ag63 30%, Cl25 8% |

E_defect − E_perfect = −920.1323 − (−922.7511) = 2.619 eV.

With the second sampling of k the same atoms gave this.

```
   1 F= -.92013598E+03 E0= -.92013598E+03  d E =-.378191E-16  mag=     1.0000
```

There the difference is −920.1360 − (−922.7549) = 2.619 eV. The error bar is √(0.000² + 0.001²), which is rounded to 0.01 eV.

Against the pure elements, with E_F = 0, E_f = 2.619 + (−10.538) − (−8.558) = 0.64 ± 0.01 eV. It becomes 0.64 + (0.08) − (−1.65) = 2.37 eV when Cl-rich and 0.64 + (0.08) − (−0.48) = 1.20 eV when Cl-poor.

##### Charge −1

VASP printed this energy after each step of the relaxation, in eV, and then these last iterations.

```
   1 F= -.91644700E+03 E0= -.91644700E+03  d E =-.221919E-12
   1 F= -.91697341E+03 E0= -.91697341E+03  d E =-.916973E+03
   2 F= -.91708402E+03 E0= -.91708402E+03  d E =-.917084E+03
   3 F= -.91712954E+03 E0= -.91712954E+03  d E =-.917130E+03
   4 F= -.91714576E+03 E0= -.91714576E+03  d E =-.917146E+03
   5 F= -.91715885E+03 E0= -.91715885E+03  d E =-.917159E+03
   6 F= -.91716486E+03 E0= -.91716486E+03  d E =-.917165E+03
   7 F= -.91716950E+03 E0= -.91716950E+03  d E =-.917170E+03
   8 F= -.91717496E+03 E0= -.91717496E+03  d E =-.917175E+03
   9 F= -.91718132E+03 E0= -.91718132E+03  d E =-.917181E+03
  10 F= -.91718481E+03 E0= -.91718481E+03  d E =-.917185E+03
  11 F= -.91718957E+03 E0= -.91718957E+03  d E =-.917190E+03
  12 F= -.91719445E+03 E0= -.91719445E+03  d E =-.917194E+03
  13 F= -.91720150E+03 E0= -.91720150E+03  d E =-.917202E+03
  14 F= -.91721773E+03 E0= -.91721773E+03  d E =-.917218E+03
  15 F= -.91722605E+03 E0= -.91722605E+03  d E =-.917226E+03
  16 F= -.91723979E+03 E0= -.91723979E+03  d E =-.917240E+03
  17 F= -.91725297E+03 E0= -.91725297E+03  d E =-.917253E+03
  18 F= -.91726064E+03 E0= -.91726064E+03  d E =-.917261E+03
  19 F= -.91726708E+03 E0= -.91726708E+03  d E =-.917267E+03
  20 F= -.91727013E+03 E0= -.91727013E+03  d E =-.917270E+03
  21 F= -.91727461E+03 E0= -.91727461E+03  d E =-.917275E+03
  22 F= -.91727805E+03 E0= -.91727805E+03  d E =-.917278E+03
  23 F= -.91728178E+03 E0= -.91728178E+03  d E =-.917282E+03
  24 F= -.91728580E+03 E0= -.91728580E+03  d E =-.917286E+03
  25 F= -.91728822E+03 E0= -.91728822E+03  d E =-.917288E+03
  26 F= -.91729097E+03 E0= -.91729097E+03  d E =-.917291E+03
   1 F= -.91729184E+03 E0= -.91729184E+03  d E =-.444220E-38

       N       E                     dE             d eps       ncg     rms          rms(c)
...
DAV:   3    -0.917289245320E+03    0.71464E-01   -0.32226E-01   760   0.934E-01    0.529E-01
DAV:   4    -0.917293250608E+03   -0.40053E-02   -0.93985E-02   848   0.591E-01    0.631E-01
DAV:   5    -0.917293220387E+03    0.30221E-04   -0.56291E-03   688   0.164E-01    0.414E-01
DAV:   6    -0.917292361851E+03    0.85854E-03   -0.93524E-04   552   0.118E-01    0.203E-01
DAV:   7    -0.917291838013E+03    0.52384E-03   -0.21709E-03   656   0.116E-01    0.119E-01
DAV:   8    -0.917291836455E+03    0.15575E-05   -0.11582E-03   680   0.675E-02
   1 F= -.91729184E+03 E0= -.91729184E+03  d E =-.444220E-38

  free  energy   TOTEN  =      -917.29183646 eV
  energy  without entropy=     -917.29183646  energy(sigma->0) =     -917.29183646
```

It has 2 electrons more than the nominal charges would give. It started from the neutral state's atoms. In 28 steps F fell by 0.84 eV, E0 ended at −917.2918 eV, and the largest force ended at 0.024 eV/Å. Its electrons are even in number, and this run had no unpaired spins. The relaxation and the second sampling of k took 36 min of wall time on 16 CPU cores.

Its atoms are Li 1 to 2, Na 3 to 18, Cl 19 to 58, Cu 59, Zn 60, Ga 61 to 62, Ag 63 to 64 and Cs 65 to 80. These are the relaxed atoms nearest to the defect, and any others that moved far.

| Atom | From the defect (Å) | Offset x, y, z (Å) | Moved (Å) |
|---|---|---|---|
| Zn60 (the defect's) | 0.00 | 0.00 0.00 0.00 | 0.66 |
| Cl31 | 2.25 | −1.36 −0.38 1.75 | 0.32 |
| Cl26 | 2.27 | −0.08 2.18 −0.62 | 0.14 |
| Cl20 | 2.31 | 2.24 −0.51 −0.26 | 0.49 |
| Cl42 | 2.34 | −0.90 −1.43 −1.62 | 0.07 |
| Ag63 | 3.34 | 1.61 −0.69 2.85 | 0.82 |
| Na4 | 3.56 | 2.73 2.26 −0.33 | 0.09 |
| Cs68 | 3.90 | 1.01 −3.76 0.33 | 0.28 |
| Cl29 | 3.97 | 2.36 2.07 2.43 | 0.21 |
| Cs74 | 4.16 | 1.85 −0.90 −3.62 | 0.30 |
| Cs78 | 4.19 | −0.80 3.07 2.73 | 0.12 |
| Cl43 | 4.25 | −3.63 2.17 0.41 | 0.21 |
| Cs79 | 4.31 | −3.21 0.85 −2.74 | 0.10 |
| Cs65 | 4.39 | −3.65 −2.43 0.16 | 0.17 |
| Ga62 | 5.23 | 2.24 −3.01 3.65 | 0.85 |
| Cl27 | 5.50 | −1.91 −5.11 0.65 | 0.37 |
| Cs72 | 5.52 | −1.27 −1.03 5.27 | 0.45 |
| Cl25 | 5.56 | 0.02 −4.24 3.60 | 1.65 |
| Cl48 | 6.63 | 5.29 −1.93 3.51 | 0.93 |
| Na16 | 6.64 | −1.08 −0.50 −6.53 | 0.37 |
| Cl56 | 7.38 | 2.01 −1.80 −6.87 | 0.31 |
| Cl36 | 7.72 | −2.23 −4.24 6.06 | 0.58 |
| Cl51 | 8.27 | 8.06 −0.61 1.78 | 0.40 |
| Na8 | 8.44 | −4.69 −3.30 6.19 | 0.30 |

These pairs are much closer than any of their kind in the perfect crystal: Na–Ga at 3.06 Å.

VASP's levels round the last filled one were these, in eV.

```
 k-point     1 :       0.2300   -0.1880    0.2080
  band No.  band energies     occupation
    300       0.3312      2.00000
    301       0.3419      2.00000
    302       0.4802      2.00000
    303       0.8217      2.00000
    304       0.9531      2.00000
    305       2.3912      2.00000
    306       4.1327      0.00000
    307       4.2655      0.00000
    308       4.3879      0.00000
    309       4.4596      0.00000
    310       4.7591      0.00000
    311       4.9588      0.00000
```

The mean potential at the atoms differs from the perfect cell's so that −0.004 eV is added to each, and the perfect cell's highest filled level, 0.977 eV, is taken away. The shares are from VASP's projections on the atoms.

| Band | Level (eV) | Filling | Atoms spanned | Largest shares |
|---|---|---|---|---|
| 305 | 1.41 | 1.00 | 3.6 | Ag63 40%, Ga62 33%, Cl25 6% |
| 306 | 3.15 | 0.00 | 5.8 | Ga61 30%, Ag64 26%, Cl45 7% |

VASP's potentials at the atoms were these, in eV.

```
       1 -29.4595       2 -29.6426       3 -52.3765       4 -52.2332       5 -52.6503
       6 -52.0695       7 -52.3585       8 -52.3908       9 -52.4303      10 -52.1126
      11 -52.4660      12 -52.1783      13 -52.3009      14 -52.1638      15 -52.2657
      16 -52.2847      17 -52.2758      18 -52.1618      19 -96.8286      20 -97.8287
      21 -97.0532      22 -97.4371      23 -96.9596      24 -96.8763      25 -96.4241
      26 -97.7650      27 -96.5376      28 -97.8448      29 -96.7129      30 -96.7303
      31 -97.6797      32 -96.7561      33 -96.8326      34 -98.0181      35 -96.7056
      36 -96.4780      37 -96.7148      38 -97.0071      39 -96.7440      40 -97.2401
      41 -97.0489      42 -97.8470      43 -96.7357      44 -96.9520      45 -97.7934
      46 -97.3810      47 -96.5490      48 -96.3667      49 -97.1939      50 -96.6059
      51 -97.5353      52 -96.7230      53 -96.9147      54 -96.8757      55 -96.5913
      56 -96.5990      57 -96.7781      58 -97.0213      59 -73.7448      60 -43.7191
      61 -73.8422      62 -72.0782      63 -80.9894      64 -81.9758      65 -55.0313
      66 -54.7715      67 -54.9106      68 -54.9000      69 -54.6768      70 -54.6301
      71 -54.9409      72 -54.7472      73 -54.9602      74 -54.9357      75 -54.7676
      76 -54.9220      77 -54.9772      78 -54.7877      79 -54.8559      80 -54.9412
```

Ga62, 5.2 Å away, lies 1.5 V from the far atoms' median. So the alignment leaves out Cl54.

The point-charge model gives +0.249 eV for the images. Beyond 6.78 Å the 35 remaining far atoms' potentials differ from the model's by −0.045 V, with a scatter of 0.098 V. So E_corr = 0.249 − (−1)(−0.045) = +0.204 eV.

E_defect − E_perfect = −917.2918 − (−922.7511) = 5.459 eV.

With the second sampling of k the same atoms gave this.

```
   1 F= -.91729880E+03 E0= -.91729880E+03  d E =-.203125E-15
```

There the difference is −917.2988 − (−922.7549) = 5.456 eV. The error bar is √(0.003² + 0.098² + 0.002²), which is rounded to 0.10 eV.

Against the pure elements, with E_F = 0, E_f = 5.459 + (0.204) + (−10.538) − (−8.558) + (−1)(−0.007) = 3.69 ± 0.10 eV. It becomes 3.69 + (0.08) − (−1.65) = 5.43 eV when Cl-rich and 3.69 + (0.08) − (−0.48) = 4.25 eV when Cl-poor.

##### Its transition levels

Its lowest states cross where E_F = (3.69 − (−2.45))/2 = 3.07 eV, from +1 to −1.

#### The Mg-on-Ga substitute, on site Ga1

##### Charge +1

VASP printed this energy after each step of the relaxation, in eV, and then these last iterations.

```
   1 F= -.91700940E+03 E0= -.91700610E+03  d E =-.661246E-02
   1 F= -.91774987E+03 E0= -.91774884E+03  d E =-.917750E+03
   2 F= -.91769488E+03 E0= -.91769488E+03  d E =-.917695E+03
   3 F= -.91801278E+03 E0= -.91801278E+03  d E =-.918013E+03
   4 F= -.91822747E+03 E0= -.91822747E+03  d E =-.918227E+03
   5 F= -.91832518E+03 E0= -.91832518E+03  d E =-.918325E+03
   6 F= -.91836839E+03 E0= -.91836839E+03  d E =-.918368E+03
   7 F= -.91840947E+03 E0= -.91840947E+03  d E =-.918409E+03
   8 F= -.91842935E+03 E0= -.91842935E+03  d E =-.918429E+03
   9 F= -.91845044E+03 E0= -.91845044E+03  d E =-.918450E+03
  10 F= -.91845877E+03 E0= -.91845877E+03  d E =-.918459E+03
  11 F= -.91847168E+03 E0= -.91847168E+03  d E =-.918472E+03
  12 F= -.91850139E+03 E0= -.91850139E+03  d E =-.918501E+03
  13 F= -.91848074E+03 E0= -.91848074E+03  d E =-.918481E+03
  14 F= -.91853180E+03 E0= -.91853180E+03  d E =-.918532E+03
  15 F= -.91864565E+03 E0= -.91864565E+03  d E =-.918646E+03
  16 F= -.91877779E+03 E0= -.91877779E+03  d E =-.918778E+03
  17 F= -.91893394E+03 E0= -.91893394E+03  d E =-.918934E+03
  18 F= -.91902424E+03 E0= -.91902424E+03  d E =-.919024E+03
  19 F= -.91904778E+03 E0= -.91904778E+03  d E =-.919048E+03
  20 F= -.91902000E+03 E0= -.91902000E+03  d E =-.919020E+03
  21 F= -.91916439E+03 E0= -.91916439E+03  d E =-.919164E+03
  22 F= -.91920628E+03 E0= -.91920628E+03  d E =-.919206E+03
  23 F= -.91922997E+03 E0= -.91922997E+03  d E =-.919230E+03
  24 F= -.91927163E+03 E0= -.91927163E+03  d E =-.919272E+03
  25 F= -.91930061E+03 E0= -.91930061E+03  d E =-.919301E+03
  26 F= -.91932627E+03 E0= -.91932627E+03  d E =-.919326E+03
  27 F= -.91935364E+03 E0= -.91935364E+03  d E =-.919354E+03
  28 F= -.91936660E+03 E0= -.91936660E+03  d E =-.919367E+03
  29 F= -.91937388E+03 E0= -.91937388E+03  d E =-.919374E+03
  30 F= -.91938022E+03 E0= -.91938022E+03  d E =-.919380E+03
  31 F= -.91938463E+03 E0= -.91938463E+03  d E =-.919385E+03
  32 F= -.91939006E+03 E0= -.91939006E+03  d E =-.919390E+03
  33 F= -.91939699E+03 E0= -.91939699E+03  d E =-.919397E+03
  34 F= -.91939831E+03 E0= -.91939831E+03  d E =-.919398E+03
  35 F= -.91940109E+03 E0= -.91940109E+03  d E =-.919401E+03
  36 F= -.91937574E+03 E0= -.91937574E+03  d E =-.919376E+03
  37 F= -.91940145E+03 E0= -.91940145E+03  d E =-.919401E+03
  38 F= -.91940183E+03 E0= -.91940183E+03  d E =-.919402E+03
  39 F= -.91939559E+03 E0= -.91939559E+03  d E =-.919396E+03
  40 F= -.91940243E+03 E0= -.91940243E+03  d E =-.919402E+03
   1 F= -.91940299E+03 E0= -.91940299E+03  d E =-.714211E-24

       N       E                     dE             d eps       ncg     rms          rms(c)
DAV:   1    -0.919402988326E+03   -0.91940E+03   -0.23236E-05   312   0.212E-02    0.270E-03
DAV:   2    -0.919402990360E+03   -0.20339E-05   -0.18171E-05   312   0.107E-02    0.337E-03
DAV:   3    -0.919402990571E+03   -0.21049E-06   -0.60026E-06   312   0.582E-03
   1 F= -.91940299E+03 E0= -.91940299E+03  d E =-.714211E-24

  free  energy   TOTEN  =      -919.40299057 eV
  energy  without entropy=     -919.40299057  energy(sigma->0) =     -919.40299057
```

At this charge every ion could keep its nominal one. It started from the perfect crystal's positions, slightly shaken. In 42 steps F fell by 2.39 eV, E0 ended at −919.4030 eV, and the largest force ended at 0.038 eV/Å. Its electrons are even in number, and this run had no unpaired spins. The relaxation and the second sampling of k took 132 min of wall time on 16 CPU cores.

Its atoms are Li 1 to 2, Na 3 to 18, Mg 19, Cl 20 to 59, Cu 60 to 61, Ga 62, Ag 63 to 64 and Cs 65 to 80. These are the relaxed atoms nearest to the defect, and any others that moved far.

| Atom | From the defect (Å) | Offset x, y, z (Å) | Moved (Å) |
|---|---|---|---|
| Mg19 (the defect's) | 0.00 | 0.00 0.00 0.00 | 0.35 |
| Cl46 | 2.29 | −0.15 −2.26 −0.37 | 0.24 |
| Cl35 | 2.32 | −0.05 0.20 2.31 | 0.35 |
| Cl52 | 2.35 | −1.67 1.21 −1.12 | 1.71 |
| Cl29 | 2.36 | 2.26 0.52 −0.47 | 0.63 |
| Na8 | 3.66 | 2.97 −0.69 2.02 | 0.32 |
| Na7 | 3.68 | −0.60 −2.63 2.49 | 0.11 |
| Cs76 | 3.88 | −0.29 −1.04 −3.73 | 0.33 |
| Ag64 | 3.89 | −0.44 2.79 −2.67 | 1.37 |
| Cs80 | 4.19 | −3.14 1.87 2.05 | 0.31 |
| Cl57 | 4.33 | −3.49 −1.68 1.95 | 0.09 |
| Cs77 | 4.36 | 1.22 3.55 2.22 | 0.08 |
| Cs67 | 4.51 | 3.11 −3.18 −0.73 | 0.14 |
| Na5 | 4.62 | 3.21 2.97 −1.48 | 0.20 |
| Cl41 | 4.86 | 1.48 2.06 −4.15 | 0.61 |
| Cl48 | 4.92 | −3.22 −2.27 −2.95 | 0.32 |
| Cl45 | 5.72 | 2.38 −3.18 −4.11 | 0.32 |
| Cu61 | 5.88 | −2.64 3.23 −4.15 | 0.90 |
| Cl37 | 6.00 | 5.52 −1.72 1.61 | 0.34 |
| Na12 | 6.63 | 1.48 4.89 −4.23 | 0.41 |
| Cl47 | 6.64 | −1.30 5.00 −4.17 | 0.47 |
| Cl24 | 6.96 | −4.68 3.96 −3.30 | 0.76 |

VASP's levels round the last filled one were these, in eV.

```
 k-point     1 :       0.2300   -0.1880    0.2080
  band No.  band energies     occupation
    293       0.3609      2.00000
    294       0.4332      2.00000
    295       0.4375      2.00000
    296       0.5919      2.00000
    297       0.8115      2.00000
    298       0.9744      2.00000
    299       3.7618      0.00000
    300       3.9896      0.00000
    301       4.4938      0.00000
    302       4.7506      0.00000
    303       4.9395      0.00000
    304       5.1198      0.00000
```

The mean potential at the atoms differs from the perfect cell's so that +0.017 eV is added to each, and the perfect cell's highest filled level, 0.977 eV, is taken away. The shares are from VASP's projections on the atoms.

| Band | Level (eV) | Filling | Atoms spanned | Largest shares |
|---|---|---|---|---|
| 298 | 0.01 | 1.00 | 1.4 | Cu60 83%, Cl43 6%, Cl27 5% |
| 299 | 2.80 | 0.00 | 5.2 | Ag64 36%, Cu61 21%, Cl47 10% |

VASP's potentials at the atoms were these, in eV.

```
       1 -29.3062       2 -29.8407       3 -52.3772       4 -52.2032       5 -52.3217
       6 -52.2319       7 -52.2528       8 -52.6054       9 -52.1784      10 -51.9029
      11 -52.2418      12 -52.0704      13 -52.6765      14 -51.9652      15 -52.3814
      16 -52.3801      17 -52.2296      18 -52.1371      19 -43.7342      20 -96.6591
      21 -97.0437      22 -96.9751      23 -97.6444      24 -97.6608      25 -96.7292
      26 -97.6575      27 -97.1605      28 -96.4954      29 -97.8716      30 -97.0783
      31 -96.7467      32 -97.5823      33 -96.8219      34 -96.8725      35 -97.7677
      36 -96.6243      37 -96.5749      38 -96.7928      39 -96.8536      40 -96.6773
      41 -97.1198      42 -96.8475      43 -97.1812      44 -96.6542      45 -96.9496
      46 -97.3458      47 -97.7158      48 -96.3973      49 -97.6907      50 -96.8962
      51 -96.5554      52 -98.0683      53 -96.5786      54 -96.9154      55 -97.7756
      56 -96.5422      57 -96.5769      58 -96.6594      59 -96.9871      60 -73.7637
      61 -74.1938      62 -73.6791      63 -81.8218      64 -81.6316      65 -54.7622
      66 -54.8118      67 -54.7812      68 -54.6985      69 -54.8117      70 -54.6965
      71 -54.9096      72 -54.8644      73 -54.8393      74 -54.7158      75 -54.7841
      76 -54.9860      77 -54.8237      78 -54.4352      79 -54.6665      80 -54.8322
```

The point-charge model gives +0.249 eV for the images. Beyond 6.78 Å the 36 far atoms' potentials differ from the model's by +0.102 V, with a scatter of 0.171 V. So E_corr = 0.249 − (+1)(0.102) = +0.148 eV.

E_defect − E_perfect = −919.4030 − (−922.7511) = 3.348 eV.

With the second sampling of k the same atoms gave this.

```
   1 F= -.91940707E+03 E0= -.91940707E+03  d E =-.788732E-31
```

There the difference is −919.4071 − (−922.7549) = 3.348 eV. The error bar is √(0.000² + 0.171² + 0.006²), which is rounded to 0.17 eV.

Against the pure elements, with E_F = 0, E_f = 3.348 + (0.148) + (−11.032) − (−4.028) + (+1)(−0.007) = −3.52 ± 0.17 eV. It becomes −3.52 + (−2.18) − (−4.10) = −1.59 eV when Cl-rich and −3.52 + (−0.41) − (−2.92) = −1.01 eV when Cl-poor.

##### Charge 0

VASP printed this energy after each step of the relaxation, in eV, and then these last iterations.

```
   1 F= -.91639958E+03 E0= -.91639958E+03  d E =-.458281E-17  mag=     1.0000
   1 F= -.91654034E+03 E0= -.91654034E+03  d E =-.916540E+03  mag=     0.9999
   2 F= -.91655959E+03 E0= -.91655959E+03  d E =-.916560E+03  mag=     1.0000
   3 F= -.91656530E+03 E0= -.91656530E+03  d E =-.916565E+03  mag=     1.0001
   4 F= -.91656604E+03 E0= -.91656604E+03  d E =-.916566E+03  mag=     1.0001
   5 F= -.91656683E+03 E0= -.91656683E+03  d E =-.916567E+03  mag=     1.0000
   1 F= -.91656738E+03 E0= -.91656738E+03  d E =-.335296E-31  mag=     1.0000
   1 F= -.91648466E+03 E0= -.91648466E+03  d E =-.548086E-20  mag=     1.0000
   1 F= -.91656766E+03 E0= -.91656766E+03  d E =-.185411E-16  mag=     1.0023

       N       E                     dE             d eps       ncg     rms          rms(c)
...
DAV:   9    -0.916586711743E+03    0.13624E-01   -0.14479E-01  1840   0.118E+00    0.691E-01
DAV:  10    -0.916579224264E+03    0.74875E-02   -0.29368E-02  1752   0.521E-01    0.369E-01
DAV:  11    -0.916571415059E+03    0.78092E-02   -0.10118E-02  1720   0.421E-01    0.195E-01
DAV:  12    -0.916567904347E+03    0.35107E-02   -0.15432E-02  1704   0.417E-01    0.157E-01
DAV:  13    -0.916567819308E+03    0.85039E-04   -0.10175E-02  1568   0.244E-01    0.152E-01
DAV:  14    -0.916567661527E+03    0.15778E-03   -0.92744E-04  1208   0.823E-02
   1 F= -.91656766E+03 E0= -.91656766E+03  d E =-.185411E-16  mag=     1.0023

  free  energy   TOTEN  =      -916.56766153 eV
  energy  without entropy=     -916.56766153  energy(sigma->0) =     -916.56766153
```

It has 1 electron more than the nominal charges would give. It started from PET-MAD's structure, with the bonds round one or two ions bent to hold the extra charge, slightly shaken. In 9 steps F fell by 0.17 eV, E0 ended at −916.5677 eV, and the largest force ended at 0.032 eV/Å. The cell's moment is 1.00 μB. The relaxation and the second sampling of k took 34 min of wall time on 16 CPU cores.

Its atoms are Li 1 to 2, Na 3 to 18, Mg 19, Cl 20 to 59, Cu 60 to 61, Ga 62, Ag 63 to 64 and Cs 65 to 80. These are the relaxed atoms nearest to the defect, and any others that moved far or hold much spin, with the moments that VASP found in their spheres.

| Atom | From the defect (Å) | Offset x, y, z (Å) | Moved (Å) | Moment (μB) |
|---|---|---|---|---|
| Mg19 (the defect's) | 0.00 | 0.00 0.00 0.00 | 0.28 | 0.07 |
| Cl46 | 2.33 | −0.53 −2.23 −0.42 | 0.13 | 0.02 |
| Cl35 | 2.36 | −0.30 0.05 2.34 | 0.10 | 0.02 |
| Cl29 | 2.39 | 2.36 0.27 −0.29 | 0.07 | 0.03 |
| Ag64 | 2.73 | −0.87 2.03 −1.60 | 0.02 | 0.19 |
| Na8 | 3.60 | 2.73 −0.88 2.17 | 0.08 | 0.00 |
| Na7 | 3.77 | −1.00 −2.71 2.42 | 0.02 | 0.00 |
| Cs76 | 4.06 | −1.05 −1.23 −3.73 | 0.04 | 0.00 |
| Na5 | 4.11 | 2.58 2.85 −1.47 | 0.01 | 0.00 |
| Cs77 | 4.18 | 0.77 3.47 2.20 | 0.04 | 0.00 |
| Cs80 | 4.24 | −3.44 1.72 1.79 | 0.03 | 0.00 |
| Cl41 | 4.26 | 0.62 1.83 −3.79 | 0.05 | 0.03 |
| Cs67 | 4.37 | 2.69 −3.33 −0.89 | 0.04 | 0.00 |
| Cl52 | 4.40 | −3.56 1.89 −1.76 | 0.04 | 0.04 |

VASP's levels round the last filled one were these, in eV.

```
 spin component 1
 k-point     1 :       0.2300   -0.1880    0.2080
  band No.  band energies     occupation
    294       0.5156      1.00000
    295       0.8242      1.00000
    296       0.8743      1.00000
    297       0.9501      1.00000
    298       0.9892      1.00000
    299       1.3342      1.00000
    300       4.1340      0.00000
    301       4.4708      0.00000
    302       4.6145      0.00000
    303       4.7988      0.00000
    304       4.8636      0.00000
    305       5.0287      0.00000
 spin component 2
 k-point     1 :       0.2300   -0.1880    0.2080
  band No.  band energies     occupation
    293       0.4283      1.00000
    294       0.5155      1.00000
    295       0.8304      1.00000
    296       0.8743      1.00000
    297       0.9565      1.00000
    298       0.9860      1.00000
    299       2.5877      0.00000
    300       4.1362      0.00000
    301       4.4854      0.00000
    302       4.7205      0.00000
    303       4.8569      0.00000
    304       4.9791      0.00000
```

The mean potential at the atoms differs from the perfect cell's so that +0.010 eV is added to each, and the perfect cell's highest filled level, 0.977 eV, is taken away. The shares are from VASP's projections on the atoms.

| Spin | Band | Level (eV) | Filling | Atoms spanned | Largest shares |
|---|---|---|---|---|---|
| up | 299 | 0.37 | 1.00 | 3.9 | Ag64 47%, Mg19 11%, Cl52 11% |
| up | 300 | 3.17 | 0.00 | 6 | Ag63 29%, Ga62 23%, Cu60 9% |
| down | 298 | 0.02 | 1.00 | 1.4 | Cu60 84%, Cl43 5%, Cl27 4% |
| down | 299 | 1.62 | 0.00 | 3.5 | Ag64 50%, Mg19 12%, Cl52 9% |

E_defect − E_perfect = −916.5677 − (−922.7511) = 6.183 eV.

With the second sampling of k the same atoms gave this.

```
   1 F= -.91657059E+03 E0= -.91657059E+03  d E =-.890116E-18  mag=     1.0000
```

There the difference is −916.5706 − (−922.7549) = 6.184 eV. The error bar is √(0.001² + 0.001²), which is rounded to 0.01 eV.

Against the pure elements, with E_F = 0, E_f = 6.183 + (−11.032) − (−4.028) = −0.82 ± 0.01 eV. It becomes −0.82 + (−2.18) − (−4.10) = 1.10 eV when Cl-rich and −0.82 + (−0.41) − (−2.92) = 1.69 eV when Cl-poor.

##### Charge −1

VASP printed this energy after each step of the relaxation, in eV, and then these last iterations.

```
   1 F= -.91363913E+03 E0= -.91363913E+03  d E =-.882412E-19
   1 F= -.91417564E+03 E0= -.91417564E+03  d E =-.914176E+03
   2 F= -.91431355E+03 E0= -.91431355E+03  d E =-.914314E+03
   3 F= -.91435120E+03 E0= -.91435120E+03  d E =-.914351E+03
   4 F= -.91436962E+03 E0= -.91436962E+03  d E =-.914370E+03
   5 F= -.91437968E+03 E0= -.91437968E+03  d E =-.914380E+03
   6 F= -.91438760E+03 E0= -.91438760E+03  d E =-.914388E+03
   7 F= -.91439162E+03 E0= -.91439162E+03  d E =-.914392E+03
   8 F= -.91439445E+03 E0= -.91439445E+03  d E =-.914394E+03
   1 F= -.91439636E+03 E0= -.91439636E+03  d E =-.806618E-37
   1 F= -.91438604E+03 E0= -.91438604E+03  d E =-.831282E-25
   1 F= -.91439787E+03 E0= -.91439787E+03  d E =-.407189E-15

       N       E                     dE             d eps       ncg     rms          rms(c)
...
DAV:   7    -0.914400261663E+03    0.12376E-01   -0.27855E-02   824   0.496E-01    0.363E-01
DAV:   8    -0.914397944517E+03    0.23171E-02   -0.14567E-02   864   0.327E-01    0.435E-01
DAV:   9    -0.914398454058E+03   -0.50954E-03   -0.11815E-02   752   0.201E-01    0.230E-01
DAV:  10    -0.914398230226E+03    0.22383E-03   -0.86923E-04   576   0.856E-02    0.124E-01
DAV:  11    -0.914397822488E+03    0.40774E-03   -0.11587E-03   648   0.151E-01    0.776E-02
DAV:  12    -0.914397865485E+03   -0.42997E-04   -0.12047E-03   600   0.672E-02
   1 F= -.91439787E+03 E0= -.91439787E+03  d E =-.407189E-15

  free  energy   TOTEN  =      -914.39786549 eV
  energy  without entropy=     -914.39786549  energy(sigma->0) =     -914.39786549
```

It has 2 electrons more than the nominal charges would give. It started from the neutral state's atoms. In 12 steps F fell by 0.76 eV, E0 ended at −914.3979 eV, and the largest force ended at 0.051 eV/Å. Its electrons are even in number, and this run had no unpaired spins. The relaxation and the second sampling of k took 26 min of wall time on 16 CPU cores.

Its atoms are Li 1 to 2, Na 3 to 18, Mg 19, Cl 20 to 59, Cu 60 to 61, Ga 62, Ag 63 to 64 and Cs 65 to 80. These are the relaxed atoms nearest to the defect, and any others that moved far.

| Atom | From the defect (Å) | Offset x, y, z (Å) | Moved (Å) |
|---|---|---|---|
| Mg19 (the defect's) | 0.00 | 0.00 0.00 0.00 | 0.29 |
| Cl46 | 2.40 | −0.51 −2.31 −0.38 | 0.10 |
| Cl35 | 2.42 | −0.24 −0.12 2.40 | 0.15 |
| Cl29 | 2.48 | 2.47 0.10 −0.26 | 0.22 |
| Ag64 | 2.55 | −0.80 2.01 −1.36 | 0.29 |
| Na8 | 3.57 | 2.63 −0.97 2.21 | 0.09 |
| Na7 | 3.80 | −1.00 −2.80 2.36 | 0.06 |
| Cs76 | 3.90 | −1.00 −1.08 −3.61 | 0.23 |
| Na5 | 3.90 | 2.26 2.78 −1.54 | 0.30 |
| Cs77 | 4.03 | 0.69 3.39 2.07 | 0.09 |
| Cs80 | 4.12 | −3.41 1.60 1.66 | 0.11 |
| Cs67 | 4.41 | 2.68 −3.39 −0.88 | 0.03 |
| Cl41 | 4.48 | 0.76 1.91 −3.98 | 0.27 |
| Cl52 | 4.69 | −3.91 1.87 −1.80 | 0.31 |
| Cl50 | 4.82 | 0.26 4.60 −1.40 | 0.38 |

VASP's levels round the last filled one were these, in eV.

```
 k-point     1 :       0.2300   -0.1880    0.2080
  band No.  band energies     occupation
    294       0.5450      2.00000
    295       0.7989      2.00000
    296       0.9018      2.00000
    297       0.9136      2.00000
    298       1.0418      2.00000
    299       1.8103      2.00000
    300       4.1368      0.00000
    301       4.4064      0.00000
    302       4.5255      0.00000
    303       4.7588      0.00000
    304       4.8939      0.00000
    305       5.0735      0.00000
```

The mean potential at the atoms differs from the perfect cell's so that +0.012 eV is added to each, and the perfect cell's highest filled level, 0.977 eV, is taken away. The shares are from VASP's projections on the atoms.

| Band | Level (eV) | Filling | Atoms spanned | Largest shares |
|---|---|---|---|---|
| 299 | 0.85 | 1.00 | 3.3 | Ag64 52%, Mg19 11%, Cl50 7% |
| 300 | 3.17 | 0.00 | 5.9 | Ag63 29%, Ga62 25%, Cu60 8% |

VASP's potentials at the atoms were these, in eV.

```
       1 -29.5216       2 -29.5573       3 -52.3903       4 -52.1696       5 -52.4123
       6 -52.1861       7 -52.3553       8 -52.5475       9 -52.3399      10 -52.1719
      11 -52.4285      12 -51.9454      13 -52.5008      14 -52.2666      15 -52.4339
      16 -52.5861      17 -52.3844      18 -52.1573      19 -42.7347      20 -96.8128
      21 -97.1059      22 -97.0235      23 -97.2161      24 -96.7759      25 -96.8933
      26 -97.7394      27 -97.3155      28 -96.6060      29 -97.4344      30 -97.1014
      31 -96.7608      32 -97.5871      33 -96.7722      34 -97.0081      35 -97.4123
      36 -96.6342      37 -96.7587      38 -96.8407      39 -97.0606      40 -96.8151
      41 -96.5582      42 -97.0905      43 -97.3977      44 -96.6663      45 -96.8471
      46 -97.1732      47 -97.1917      48 -96.5379      49 -97.7974      50 -96.5750
      51 -96.8151      52 -97.1683      53 -96.7322      54 -97.0374      55 -97.9260
      56 -96.6442      57 -96.7675      58 -96.8484      59 -97.0496      60 -73.7582
      61 -73.5902      62 -73.7539      63 -81.8815      64 -80.8875      65 -54.7861
      66 -54.8097      67 -54.8324      68 -54.9509      69 -54.9609      70 -54.6536
      71 -54.8700      72 -55.0536      73 -54.7959      74 -54.9217      75 -54.8123
      76 -54.6430      77 -54.8549      78 -54.6644      79 -54.9398      80 -54.9135
```

The point-charge model gives +0.249 eV for the images. Beyond 6.78 Å the 39 far atoms' potentials differ from the model's by +0.001 V, with a scatter of 0.033 V. So E_corr = 0.249 − (−1)(0.001) = +0.251 eV.

E_defect − E_perfect = −914.3979 − (−922.7511) = 8.353 eV.

With the second sampling of k the same atoms gave this.

```
   1 F= -.91440214E+03 E0= -.91440214E+03  d E =-.685916E-21
```

There the difference is −914.4021 − (−922.7549) = 8.353 eV. The error bar is √(0.000² + 0.033² + 0.003²), which is rounded to 0.03 eV.

Against the pure elements, with E_F = 0, E_f = 8.353 + (0.251) + (−11.032) − (−4.028) + (−1)(−0.007) = 1.61 ± 0.03 eV. It becomes 1.61 + (−2.18) − (−4.10) = 3.53 eV when Cl-rich and 1.61 + (−0.41) − (−2.92) = 4.12 eV when Cl-poor.

##### Charge −1, another start, with two parallel spins

VASP printed this energy after each step of the relaxation, in eV, and then these last iterations.

```
   1 F= -.91225573E+03 E0= -.91225573E+03  d E =-.642770E-05  mag=     2.0000
   1 F= -.91268432E+03 E0= -.91268432E+03  d E =-.912684E+03  mag=     2.0000
   2 F= -.91294308E+03 E0= -.91294308E+03  d E =-.912943E+03  mag=     2.0000
   3 F= -.91302181E+03 E0= -.91302181E+03  d E =-.913022E+03  mag=     2.0000
   4 F= -.91306272E+03 E0= -.91306272E+03  d E =-.913063E+03  mag=     2.0000
   5 F= -.91308955E+03 E0= -.91308955E+03  d E =-.913090E+03  mag=     2.0000
   6 F= -.91310336E+03 E0= -.91310336E+03  d E =-.913103E+03  mag=     2.0000
   7 F= -.91312202E+03 E0= -.91312202E+03  d E =-.913122E+03  mag=     2.0000
   8 F= -.91312939E+03 E0= -.91312939E+03  d E =-.913129E+03  mag=     2.0000
   9 F= -.91313444E+03 E0= -.91313444E+03  d E =-.913134E+03  mag=     2.0000
  10 F= -.91313847E+03 E0= -.91313847E+03  d E =-.913138E+03  mag=     2.0000
  11 F= -.91314415E+03 E0= -.91314415E+03  d E =-.913144E+03  mag=     2.0000
  12 F= -.91314770E+03 E0= -.91314770E+03  d E =-.913148E+03  mag=     2.0000
  13 F= -.91315196E+03 E0= -.91315196E+03  d E =-.913152E+03  mag=     2.0000
  14 F= -.91315394E+03 E0= -.91315394E+03  d E =-.913154E+03  mag=     2.0000
  15 F= -.91315833E+03 E0= -.91315833E+03  d E =-.913158E+03  mag=     2.0000
  16 F= -.91316105E+03 E0= -.91316105E+03  d E =-.913161E+03  mag=     2.0000
  17 F= -.91316431E+03 E0= -.91316431E+03  d E =-.913164E+03  mag=     2.0000
  18 F= -.91317038E+03 E0= -.91317038E+03  d E =-.913170E+03  mag=     2.0000
  19 F= -.91316683E+03 E0= -.91316683E+03  d E =-.913167E+03  mag=     2.0000
  20 F= -.91318300E+03 E0= -.91318300E+03  d E =-.913183E+03  mag=     2.0000
  21 F= -.91319135E+03 E0= -.91319135E+03  d E =-.913191E+03  mag=     2.0000
  22 F= -.91320569E+03 E0= -.91320569E+03  d E =-.913206E+03  mag=     2.0000
  23 F= -.91321922E+03 E0= -.91321922E+03  d E =-.913219E+03  mag=     2.0000
  24 F= -.91322678E+03 E0= -.91322678E+03  d E =-.913227E+03  mag=     2.0000
  25 F= -.91324497E+03 E0= -.91324497E+03  d E =-.913245E+03  mag=     2.0000
  26 F= -.91325113E+03 E0= -.91325113E+03  d E =-.913251E+03  mag=     2.0000
  27 F= -.91326086E+03 E0= -.91326086E+03  d E =-.913261E+03  mag=     2.0000
  28 F= -.91325746E+03 E0= -.91325746E+03  d E =-.913257E+03  mag=     2.0000
  29 F= -.91327171E+03 E0= -.91327171E+03  d E =-.913272E+03  mag=     2.0000
  30 F= -.91327324E+03 E0= -.91327324E+03  d E =-.913273E+03  mag=     2.0000
  31 F= -.91327761E+03 E0= -.91327761E+03  d E =-.913278E+03  mag=     2.0000
   1 F= -.91328006E+03 E0= -.91328006E+03  d E =-.158361E-16  mag=     2.0000
   1 F= -.91322713E+03 E0= -.91322713E+03  d E =-.122054E-19  mag=     2.0000
   1 F= -.91328157E+03 E0= -.91328157E+03  d E =-.397305E-11  mag=     2.0000

       N       E                     dE             d eps       ncg     rms          rms(c)
...
DAV:  10    -0.913287430982E+03    0.65587E-02   -0.94253E-03  1632   0.404E-01    0.269E-01
DAV:  11    -0.913283086742E+03    0.43442E-02   -0.11648E-02  1792   0.360E-01    0.188E-01
DAV:  12    -0.913282557217E+03    0.52953E-03   -0.92642E-03  1536   0.236E-01    0.173E-01
DAV:  13    -0.913281703548E+03    0.85367E-03   -0.22344E-03  1480   0.182E-01    0.101E-01
DAV:  14    -0.913281569096E+03    0.13445E-03   -0.21900E-03  1440   0.126E-01    0.104E-01
DAV:  15    -0.913281565488E+03    0.36086E-05   -0.90372E-04  1200   0.672E-02
   1 F= -.91328157E+03 E0= -.91328157E+03  d E =-.397305E-11  mag=     2.0000

  free  energy   TOTEN  =      -913.28156549 eV
  energy  without entropy=     -913.28156549  energy(sigma->0) =     -913.28156549
```

It has 2 electrons more than the nominal charges would give. It started from the neutral state's atoms. In 35 steps F fell by 1.03 eV, E0 ended at −913.2816 eV, and the largest force ended at 0.044 eV/Å. The cell's moment was held at 2.00 μB. The relaxation and the second sampling of k took 68 min of wall time on 16 CPU cores.

Its atoms are Li 1 to 2, Na 3 to 18, Mg 19, Cl 20 to 59, Cu 60 to 61, Ga 62, Ag 63 to 64 and Cs 65 to 80. These are the relaxed atoms nearest to the defect, and any others that moved far or hold much spin, with the moments that VASP found in their spheres.

| Atom | From the defect (Å) | Offset x, y, z (Å) | Moved (Å) | Moment (μB) |
|---|---|---|---|---|
| Mg19 (the defect's) | 0.00 | 0.00 0.00 0.00 | 0.31 | 0.07 |
| Cl46 | 2.33 | −0.61 −2.20 −0.44 | 0.21 | 0.02 |
| Cl35 | 2.36 | −0.36 0.04 2.33 | 0.14 | 0.02 |
| Cl29 | 2.39 | 2.37 0.24 −0.20 | 0.18 | 0.03 |
| Ag64 | 2.70 | −0.71 2.03 −1.63 | 0.30 | 0.18 |
| Na8 | 3.53 | 2.51 −0.96 2.29 | 0.06 | 0.00 |
| Na7 | 3.83 | −1.14 −2.74 2.42 | 0.13 | 0.00 |
| Cs76 | 4.04 | −1.08 −1.12 −3.73 | 0.23 | 0.01 |
| Na5 | 4.11 | 2.58 2.85 −1.45 | 0.15 | 0.00 |
| Cs77 | 4.18 | 0.68 3.48 2.22 | 0.14 | 0.00 |
| Cl52 | 4.20 | −3.28 1.81 −1.89 | 0.46 | 0.05 |
| Cs80 | 4.26 | −3.55 1.62 1.70 | 0.19 | 0.00 |
| Cs67 | 4.35 | 2.57 −3.42 −0.79 | 0.07 | 0.00 |
| Cl41 | 4.39 | 0.68 1.90 −3.90 | 0.30 | 0.02 |
| Cu61 | 5.34 | −2.61 2.61 −3.86 | 0.35 | 0.00 |
| Cl49 | 6.17 | −6.15 0.33 −0.36 | 0.88 | 0.03 |
| Cl23 | 6.39 | −2.99 1.09 −5.54 | 0.33 | 0.00 |
| Na16 | 6.85 | −6.48 −0.83 2.05 | 0.34 | 0.01 |
| Cs66 | 7.44 | −0.10 1.62 −7.26 | 0.32 | 0.00 |
| Ag63 | 8.57 | 8.31 1.67 −1.22 | 0.43 | 0.11 |
| Cl55 | 8.60 | 8.15 −0.12 2.74 | 0.83 | 0.03 |
| Ga62 | 9.20 | −9.18 0.05 0.54 | 0.56 | 0.23 |

VASP's levels round the last filled one were these, in eV.

```
 spin component 1
 k-point     1 :       0.2300   -0.1880    0.2080
  band No.  band energies     occupation
    295       0.8812      1.00000
    296       0.9751      1.00000
    297       1.0063      1.00000
    298       1.0990      1.00000
    299       1.3576      1.00000
    300       2.2914      1.00000
    301       4.5057      0.00000
    302       4.6391      0.00000
    303       4.7671      0.00000
    304       4.8878      0.00000
    305       5.0082      0.00000
    306       5.2274      0.00000
 spin component 2
 k-point     1 :       0.2300   -0.1880    0.2080
  band No.  band energies     occupation
    293       0.6255      1.00000
    294       0.6784      1.00000
    295       0.8902      1.00000
    296       0.9846      1.00000
    297       1.0100      1.00000
    298       1.1057      1.00000
    299       2.5727      0.00000
    300       3.4107      0.00000
    301       4.6388      0.00000
    302       4.8292      0.00000
    303       4.9616      0.00000
    304       5.0697      0.00000
```

The mean potential at the atoms differs from the perfect cell's so that −0.001 eV is added to each, and the perfect cell's highest filled level, 0.977 eV, is taken away. The shares are from VASP's projections on the atoms.

| Spin | Band | Level (eV) | Filling | Atoms spanned | Largest shares |
|---|---|---|---|---|---|
| up | 298 | 0.12 | 1.00 | 1.3 | Cu60 87%, Cl43 5%, Cl32 4% |
| up | 299 | 0.38 | 1.00 | 4.4 | Ag64 43%, Cl52 13%, Mg19 11% |
| up | 300 | 1.31 | 1.00 | 4 | Ga62 41%, Ag63 26%, Cl55 7% |
| up | 301 | 3.53 | 0.00 | 10.6 | Ga62 24%, Ag63 15%, Cu60 6% |
| down | 298 | 0.13 | 1.00 | 1.3 | Cu60 87%, Cl43 4%, Cl32 4% |
| down | 299 | 1.59 | 0.00 | 3.7 | Ag64 48%, Mg19 12%, Cl52 10% |
| down | 300 | 2.43 | 0.00 | 4.2 | Ga62 37%, Ag63 30%, Cl55 5% |

An extra carrier sits on Ga62, 9.2 Å away, so this state is a polaron at a distance from the defect, and a nearer ion might bind it more strongly.

VASP's potentials at the atoms were these, in eV.

```
       1 -29.4809       2 -29.6976       3 -52.4518       4 -52.2065       5 -52.6611
       6 -52.1872       7 -52.3730       8 -52.6156       9 -52.3861      10 -52.1111
      11 -52.3454      12 -52.1365      13 -52.3523      14 -52.1593      15 -52.2640
      16 -52.3687      17 -52.2790      18 -52.1807      19 -43.5969      20 -96.8221
      21 -96.9793      22 -97.0814      23 -97.4430      24 -96.9000      25 -96.8374
      26 -97.1990      27 -97.2038      28 -96.5914      29 -97.8976      30 -96.8974
      31 -96.8130      32 -97.4548      33 -96.7799      34 -96.9943      35 -97.8174
      36 -96.6945      37 -96.5759      38 -96.9098      39 -97.0302      40 -96.7708
      41 -97.1329      42 -96.9914      43 -97.2786      44 -96.7729      45 -96.9144
      46 -97.4962      47 -97.3131      48 -96.5036      49 -96.6038      50 -97.0997
      51 -96.6765      52 -97.5625      53 -96.8064      54 -97.0046      55 -97.0812
      56 -96.5380      57 -96.7541      58 -96.8240      59 -97.0730      60 -73.4771
      61 -73.6771      62 -72.8353      63 -81.5188      64 -81.8312      65 -54.9093
      66 -54.8453      67 -54.8143      68 -54.7497      69 -54.8733      70 -54.6877
      71 -54.9611      72 -54.7923      73 -54.7573      74 -54.8455      75 -54.8305
      76 -54.8901      77 -55.0450      78 -54.6216      79 -54.8137      80 -54.9828
```

The point-charge model gives +0.249 eV for the images. Beyond 6.78 Å the 38 far atoms' potentials differ from the model's by −0.120 V, with a scatter of 0.223 V. So E_corr = 0.249 − (−1)(−0.120) = +0.129 eV.

E_defect − E_perfect = −913.2816 − (−922.7511) = 9.470 eV.

With the second sampling of k the same atoms gave this.

```
   1 F= -.91328448E+03 E0= -.91328448E+03  d E =-.555932E-17  mag=     1.9999
```

There the difference is −913.2845 − (−922.7549) = 9.470 eV. The error bar is √(0.001² + 0.223² + 0.001²), which is rounded to 0.22 eV.

Against the pure elements, with E_F = 0, E_f = 9.470 + (0.129) + (−11.032) − (−4.028) + (−1)(−0.007) = 2.60 ± 0.22 eV. It becomes 2.60 + (−2.18) − (−4.10) = 4.52 eV when Cl-rich and 2.60 + (−0.41) − (−2.92) = 5.11 eV when Cl-poor. The first start shown for this charge has a formation energy lower by 0.995 eV, and that one counts.

##### Its transition levels

Its lowest states cross where E_F = (1.61 − (−3.52))/2 = 2.56 eV, from +1 to −1.

#### The H interstitial, from void 6

##### Charge +1

VASP printed this energy after each step of the relaxation, in eV, and then these last iterations.

```
   1 F= -.92719374E+03 E0= -.92719374E+03  d E =-.995706E-25
   1 F= -.92727439E+03 E0= -.92727439E+03  d E =-.927274E+03
   2 F= -.92730439E+03 E0= -.92730439E+03  d E =-.927304E+03
   3 F= -.92732677E+03 E0= -.92732677E+03  d E =-.927327E+03
   4 F= -.92733625E+03 E0= -.92733625E+03  d E =-.927336E+03
   5 F= -.92734145E+03 E0= -.92734145E+03  d E =-.927341E+03
   6 F= -.92734489E+03 E0= -.92734489E+03  d E =-.927345E+03
   7 F= -.92734648E+03 E0= -.92734648E+03  d E =-.927346E+03
   8 F= -.92734964E+03 E0= -.92734964E+03  d E =-.927350E+03
   9 F= -.92735123E+03 E0= -.92735123E+03  d E =-.927351E+03
  10 F= -.92735201E+03 E0= -.92735201E+03  d E =-.927352E+03
  11 F= -.92735309E+03 E0= -.92735309E+03  d E =-.927353E+03
   1 F= -.92735329E+03 E0= -.92735329E+03  d E =-.455785E-20

       N       E                     dE             d eps       ncg     rms          rms(c)
...
DAV:   3    -0.927354312422E+03    0.23542E-01   -0.79585E-02   696   0.525E-01    0.364E-01
DAV:   4    -0.927354081071E+03    0.23135E-03   -0.44074E-02   776   0.386E-01    0.271E-01
DAV:   5    -0.927353866129E+03    0.21494E-03   -0.49174E-03   760   0.162E-01    0.214E-01
DAV:   6    -0.927353559779E+03    0.30635E-03   -0.43203E-04   432   0.724E-02    0.889E-02
DAV:   7    -0.927353330676E+03    0.22910E-03   -0.10382E-03   624   0.999E-02    0.770E-02
DAV:   8    -0.927353294107E+03    0.36569E-04   -0.33994E-04   408   0.645E-02
   1 F= -.92735329E+03 E0= -.92735329E+03  d E =-.455785E-20

  free  energy   TOTEN  =      -927.35329411 eV
  energy  without entropy=     -927.35329411  energy(sigma->0) =     -927.35329411
```

At this charge every ion could keep its nominal one. It started from PET-MAD's structure, slightly shaken. In 13 steps F fell by 0.16 eV, E0 ended at −927.3533 eV, and the largest force ended at 0.023 eV/Å. Its electrons are even in number, and this run had no unpaired spins. The relaxation and the second sampling of k took 28 min of wall time on 16 CPU cores.

Its atoms are H 1, Li 2 to 3, Na 4 to 19, Cl 20 to 59, Cu 60 to 61, Ga 62 to 63, Ag 64 to 65 and Cs 66 to 81. These are the relaxed atoms nearest to the defect, and any others that moved far.

| Atom | From the defect (Å) | Offset x, y, z (Å) | Moved (Å) |
|---|---|---|---|
| H1 (the defect's) | 0.00 | 0.00 0.00 0.00 |  |
| Ga63 | 1.56 | 0.87 −1.11 0.68 | 0.32 |
| Ag64 | 1.94 | −0.05 1.26 −1.47 | 0.56 |
| Cl32 | 2.96 | −2.57 0.82 −1.22 | 0.09 |
| Cl55 | 3.16 | 0.67 −1.08 2.89 | 0.06 |
| Cl49 | 3.18 | 3.07 −0.80 0.31 | 0.18 |
| Cl26 | 3.23 | 0.43 −3.19 0.14 | 0.10 |
| Cl30 | 3.50 | 1.30 3.21 −0.54 | 0.12 |
| Cs73 | 3.54 | −2.54 0.69 2.37 | 0.09 |
| Cl21 | 3.73 | 1.70 0.77 −3.23 | 0.17 |
| Cs69 | 3.95 | −0.10 −2.24 −3.24 | 0.13 |
| Cs70 | 4.13 | 1.73 2.45 2.83 | 0.11 |
| Cu60 | 4.13 | −1.98 1.61 −3.25 | 0.27 |
| Na14 | 4.20 | 3.65 1.85 −0.92 | 0.15 |

VASP's levels round the last filled one were these, in eV.

```
 k-point     1 :       0.2300   -0.1880    0.2080
  band No.  band energies     occupation
    299       0.4873      2.00000
    300       0.5606      2.00000
    301       0.7865      2.00000
    302       0.9114      2.00000
    303       0.9179      2.00000
    304       1.0546      2.00000
    305       3.5751      0.00000
    306       4.1274      0.00000
    307       4.4042      0.00000
    308       4.6135      0.00000
    309       4.6930      0.00000
    310       4.8285      0.00000
```

The mean potential at the atoms differs from the perfect cell's so that +0.009 eV is added to each, and the perfect cell's highest filled level, 0.977 eV, is taken away. The shares are from VASP's projections on the atoms.

| Band | Level (eV) | Filling | Atoms spanned | Largest shares |
|---|---|---|---|---|
| 304 | 0.09 | 1.00 | 1.4 | Cu61 84%, Cl23 5%, Cl47 4% |
| 305 | 2.61 | 0.00 | 5.1 | Ga63 36%, Ag64 20%, Cl26 8% |

VASP's potentials at the atoms were these, in eV.

```
       1 -38.3779       2 -29.4267       3 -29.3346       4 -52.1829       5 -52.1003
       6 -52.4361       7 -51.9954       8 -52.2239       9 -52.3826      10 -52.1619
      11 -51.9954      12 -52.2406      13 -51.9949      14 -52.5227      15 -52.0956
      16 -52.4018      17 -52.6614      18 -52.1355      19 -51.9426      20 -96.6331
      21 -97.2340      22 -96.7983      23 -97.1598      24 -96.6619      25 -96.7580
      26 -98.6241      27 -97.2581      28 -96.4039      29 -97.5896      30 -97.1374
      31 -96.6215      32 -97.6779      33 -96.6502      34 -96.8605      35 -97.7119
      36 -96.4958      37 -96.6201      38 -96.6651      39 -96.8744      40 -96.6833
      41 -96.8875      42 -96.8900      43 -97.3051      44 -96.7539      45 -96.6705
      46 -97.5640      47 -97.0798      48 -96.4227      49 -98.8760      50 -96.9396
      51 -96.6248      52 -97.5004      53 -96.6945      54 -96.9710      55 -98.7571
      56 -96.5030      57 -96.6945      58 -96.7850      59 -96.8322      60 -73.8018
      61 -73.6323      62 -73.5617      63 -75.0992      64 -81.9932      65 -81.6949
      66 -54.6357      67 -54.6338      68 -54.7137      69 -54.8463      70 -54.8352
      71 -54.5647      72 -54.6678      73 -54.9474      74 -54.6811      75 -54.7845
      76 -54.8219      77 -54.6118      78 -54.7336      79 -54.5870      80 -54.8077
      81 -54.8749
```

The point-charge model gives +0.249 eV for the images. Beyond 6.78 Å the 40 far atoms' potentials differ from the model's by −0.009 V, with a scatter of 0.027 V. So E_corr = 0.249 − (+1)(−0.009) = +0.259 eV.

E_defect − E_perfect = −927.3533 − (−922.7511) = −4.602 eV.

With the second sampling of k the same atoms gave this.

```
   1 F= -.92735729E+03 E0= -.92735729E+03  d E =-.325816E-32
```

There the difference is −927.3573 − (−922.7549) = −4.602 eV. The error bar is √(0.000² + 0.027² + 0.002²), which is rounded to 0.03 eV.

Against the pure elements, with E_F = 0, E_f = −4.602 + (0.259) − (−3.397) + (+1)(−0.007) = −0.95 ± 0.03 eV. It becomes −0.95 − (0.00) = −0.95 eV when Cl-rich and −0.95 − (0.00) = −0.95 eV when Cl-poor.

##### Charge +1, another start, started as a proton on Cl

VASP printed this energy after each step of the relaxation, in eV, and then these last iterations.

```
   1 F= -.92553765E+03 E0= -.92553765E+03  d E =-.660502E-15
   1 F= -.92598160E+03 E0= -.92598160E+03  d E =-.925982E+03
   2 F= -.92613410E+03 E0= -.92613410E+03  d E =-.926134E+03
   3 F= -.92611546E+03 E0= -.92611546E+03  d E =-.926115E+03
   4 F= -.92625602E+03 E0= -.92625602E+03  d E =-.926256E+03
   5 F= -.92629621E+03 E0= -.92629621E+03  d E =-.926296E+03
   6 F= -.92632603E+03 E0= -.92632603E+03  d E =-.926326E+03
   7 F= -.92636304E+03 E0= -.92636304E+03  d E =-.926363E+03
   8 F= -.92639360E+03 E0= -.92639360E+03  d E =-.926394E+03
   9 F= -.92643790E+03 E0= -.92643790E+03  d E =-.926438E+03
  10 F= -.92648134E+03 E0= -.92648134E+03  d E =-.926481E+03
  11 F= -.92651446E+03 E0= -.92651446E+03  d E =-.926514E+03
  12 F= -.92655565E+03 E0= -.92655565E+03  d E =-.926556E+03
  13 F= -.92659632E+03 E0= -.92659632E+03  d E =-.926596E+03
  14 F= -.92660975E+03 E0= -.92660975E+03  d E =-.926610E+03
  15 F= -.92664060E+03 E0= -.92664060E+03  d E =-.926641E+03
  16 F= -.92665522E+03 E0= -.92665522E+03  d E =-.926655E+03
  17 F= -.92667251E+03 E0= -.92667251E+03  d E =-.926673E+03
  18 F= -.92668451E+03 E0= -.92668451E+03  d E =-.926685E+03
  19 F= -.92669428E+03 E0= -.92669428E+03  d E =-.926694E+03
  20 F= -.92670111E+03 E0= -.92670111E+03  d E =-.926701E+03
  21 F= -.92670643E+03 E0= -.92670643E+03  d E =-.926706E+03
  22 F= -.92670798E+03 E0= -.92670798E+03  d E =-.926708E+03
  23 F= -.92671281E+03 E0= -.92671281E+03  d E =-.926713E+03
  24 F= -.92671483E+03 E0= -.92671483E+03  d E =-.926715E+03
   1 F= -.92671647E+03 E0= -.92671647E+03  d E =-.244318E-12
   1 F= -.92670155E+03 E0= -.92670155E+03  d E =-.343850E-14
   1 F= -.92671800E+03 E0= -.92671800E+03  d E =-.422882E-11
   1 F= -.92669128E+03 E0= -.92669128E+03  d E =-.574438E-33
   1 F= -.92672006E+03 E0= -.92672006E+03  d E =-.247056E-11

       N       E                     dE             d eps       ncg     rms          rms(c)
...
DAV:   8    -0.926723948121E+03    0.96096E-02   -0.21585E-02   840   0.588E-01    0.651E-01
DAV:   9    -0.926721015453E+03    0.29327E-02   -0.22420E-02   912   0.415E-01    0.268E-01
DAV:  10    -0.926720755336E+03    0.26012E-03   -0.83214E-03   848   0.234E-01    0.225E-01
DAV:  11    -0.926720310335E+03    0.44500E-03   -0.99566E-04   664   0.113E-01    0.164E-01
DAV:  12    -0.926720023413E+03    0.28692E-03   -0.18794E-03   616   0.113E-01    0.113E-01
DAV:  13    -0.926720058899E+03   -0.35486E-04   -0.75306E-04   544   0.635E-02
   1 F= -.92672006E+03 E0= -.92672006E+03  d E =-.247056E-11

  free  energy   TOTEN  =      -926.72005890 eV
  energy  without entropy=     -926.72005890  energy(sigma->0) =     -926.72005890
```

At this charge every ion could keep its nominal one. It started from the perfect crystal's positions. In 30 steps F fell by 1.18 eV, E0 ended at −926.7201 eV, and the largest force ended at 0.056 eV/Å. Its electrons are even in number, and this run had no unpaired spins. The relaxation and the second sampling of k took 74 min of wall time on 16 CPU cores.

Its atoms are H 1, Li 2 to 3, Na 4 to 19, Cl 20 to 59, Cu 60 to 61, Ga 62 to 63, Ag 64 to 65 and Cs 66 to 81. These are the relaxed atoms nearest to the defect, and any others that moved far.

| Atom | From the defect (Å) | Offset x, y, z (Å) | Moved (Å) |
|---|---|---|---|
| H1 (the defect's) | 0.00 | 0.00 0.00 0.00 |  |
| Cl32 | 1.36 | 0.07 1.33 0.28 | 0.73 |
| Cl28 | 1.96 | −0.32 −1.81 −0.67 | 0.57 |
| Cs66 | 3.12 | −2.36 0.52 −1.98 | 0.45 |
| Cs69 | 3.52 | 2.71 −1.23 −1.88 | 0.22 |
| Cl43 | 3.70 | 0.75 1.09 −3.46 | 0.10 |
| Cl29 | 3.74 | −3.29 0.40 1.73 | 0.12 |
| Ag64 | 3.74 | 3.07 2.13 0.28 | 0.25 |
| Ga63 | 3.97 | 3.54 0.28 1.79 | 0.07 |
| Cl37 | 4.11 | −0.23 −1.67 3.74 | 0.07 |
| Cl26 | 4.11 | 3.25 −2.01 1.52 | 0.10 |
| Cu60 | 4.14 | 1.97 2.67 −2.48 | 1.24 |
| Cs73 | 4.28 | 0.31 1.82 3.86 | 0.13 |
| Li3 | 4.32 | −1.46 −3.35 −2.30 | 0.28 |
| Na6 | 4.43 | −3.22 2.98 0.62 | 0.33 |
| Cl41 | 5.90 | −5.23 2.13 −1.72 | 0.34 |
| Cs75 | 6.76 | 3.60 1.66 −5.48 | 0.34 |

These pairs are much closer than any of their kind in the perfect crystal: Na–Cu at 3.38 Å.

VASP's levels round the last filled one were these, in eV.

```
 k-point     1 :       0.2300   -0.1880    0.2080
  band No.  band energies     occupation
    299       0.7063      2.00000
    300       0.7370      2.00000
    301       0.8053      2.00000
    302       0.8452      2.00000
    303       1.1097      2.00000
    304       1.2254      2.00000
    305       3.7464      0.00000
    306       4.2781      0.00000
    307       4.4473      0.00000
    308       4.6062      0.00000
    309       4.7479      0.00000
    310       4.8688      0.00000
```

The mean potential at the atoms differs from the perfect cell's so that +0.002 eV is added to each, and the perfect cell's highest filled level, 0.977 eV, is taken away. The shares are from VASP's projections on the atoms.

| Band | Level (eV) | Filling | Atoms spanned | Largest shares |
|---|---|---|---|---|
| 303 | 0.13 | 1.00 | 1.2 | Cu61 89%, Cl47 4%, Cl52 3% |
| 304 | 0.25 | 1.00 | 1.3 | Cu61 87%, Cl52 4%, Cl23 4% |
| 305 | 2.77 | 0.00 | 6.2 | Ag64 31%, Ga63 19%, Cu60 12% |

VASP's potentials at the atoms were these, in eV.

```
       1 -40.3907       2 -29.5023       3 -29.8285       4 -52.1722       5 -52.1371
       6 -52.4765       7 -51.9601       8 -52.2497       9 -52.3997      10 -52.1526
      11 -52.0020      12 -52.2330      13 -51.9992      14 -52.5571      15 -52.0698
      16 -52.2423      17 -52.3865      18 -52.1443      19 -51.9899      20 -96.6448
      21 -97.7860      22 -96.8307      23 -97.1282      24 -96.7589      25 -96.7513
      26 -97.7632      27 -97.3243      28 -97.1996      29 -97.6592      30 -97.1779
      31 -96.5497      32 -98.7009      33 -96.6714      34 -96.8386      35 -97.7344
      36 -96.5055      37 -96.5945      38 -96.7199      39 -96.8491      40 -96.7163
      41 -97.0316      42 -96.8948      43 -97.4785      44 -96.7420      45 -96.7930
      46 -97.6021      47 -97.1066      48 -96.4153      49 -97.6838      50 -96.9289
      51 -96.6648      52 -97.4153      53 -96.7019      54 -96.8610      55 -97.8784
      56 -96.5435      57 -96.5176      58 -96.7246      59 -96.8891      60 -73.9031
      61 -73.3552      62 -73.6019      63 -73.7379      64 -82.0213      65 -81.7313
      66 -54.9103      67 -54.7264      68 -54.7000      69 -54.8930      70 -54.7977
      71 -54.5969      72 -54.7392      73 -54.9144      74 -54.8289      75 -54.8257
      76 -54.6556      77 -54.6315      78 -54.7827      79 -54.7159      80 -54.8034
      81 -54.8699
```

The point-charge model gives +0.249 eV for the images. Beyond 6.78 Å the 36 far atoms' potentials differ from the model's by +0.001 V, with a scatter of 0.067 V. So E_corr = 0.249 − (+1)(0.001) = +0.248 eV.

E_defect − E_perfect = −926.7201 − (−922.7511) = −3.969 eV.

With the second sampling of k the same atoms gave this.

```
   1 F= -.92672371E+03 E0= -.92672371E+03  d E =-.739867E-15
```

There the difference is −926.7237 − (−922.7549) = −3.969 eV. The error bar is √(0.000² + 0.067² + 0.002²), which is rounded to 0.07 eV.

Against the pure elements, with E_F = 0, E_f = −3.969 + (0.248) − (−3.397) + (+1)(−0.007) = −0.33 ± 0.07 eV. It becomes −0.33 − (0.00) = −0.33 eV when Cl-rich and −0.33 − (0.00) = −0.33 eV when Cl-poor. The first start shown for this charge has a formation energy lower by 0.623 eV, and that one counts.

##### Charge 0

VASP printed this energy after each step of the relaxation, in eV, and then these last iterations.

```
   1 F= -.92335727E+03 E0= -.92335727E+03  d E =-.294741E-12  mag=     1.0000
   1 F= -.92407227E+03 E0= -.92407227E+03  d E =-.924072E+03  mag=     1.0000
   2 F= -.92427152E+03 E0= -.92427152E+03  d E =-.924272E+03  mag=     1.0000
   3 F= -.92428857E+03 E0= -.92428857E+03  d E =-.924289E+03  mag=     1.0000
   4 F= -.92439176E+03 E0= -.92439176E+03  d E =-.924392E+03  mag=     1.0000
   5 F= -.92443165E+03 E0= -.92443165E+03  d E =-.924432E+03  mag=     1.0000
   6 F= -.92446400E+03 E0= -.92446400E+03  d E =-.924464E+03  mag=     1.0000
   7 F= -.92446830E+03 E0= -.92446830E+03  d E =-.924468E+03  mag=     1.0000
   8 F= -.92453396E+03 E0= -.92453396E+03  d E =-.924534E+03  mag=     1.0000
   9 F= -.92458058E+03 E0= -.92458058E+03  d E =-.924581E+03  mag=     1.0000
  10 F= -.92460072E+03 E0= -.92460072E+03  d E =-.924601E+03  mag=     1.0000
  11 F= -.92465595E+03 E0= -.92465595E+03  d E =-.924656E+03  mag=     1.0000
  12 F= -.92467497E+03 E0= -.92467497E+03  d E =-.924675E+03  mag=     1.0000
  13 F= -.92469921E+03 E0= -.92469921E+03  d E =-.924699E+03  mag=     1.0000
  14 F= -.92471325E+03 E0= -.92471325E+03  d E =-.924713E+03  mag=     1.0000
  15 F= -.92472304E+03 E0= -.92472304E+03  d E =-.924723E+03  mag=     1.0000
  16 F= -.92472629E+03 E0= -.92472629E+03  d E =-.924726E+03  mag=     1.0000
  17 F= -.92472909E+03 E0= -.92472909E+03  d E =-.924729E+03  mag=     1.0000
  18 F= -.92473228E+03 E0= -.92473228E+03  d E =-.924732E+03  mag=     1.0000
  19 F= -.92473579E+03 E0= -.92473579E+03  d E =-.924736E+03  mag=     1.0000
  20 F= -.92474034E+03 E0= -.92474034E+03  d E =-.924740E+03  mag=     1.0000
  21 F= -.92474835E+03 E0= -.92474835E+03  d E =-.924748E+03  mag=     1.0000
  22 F= -.92476085E+03 E0= -.92476085E+03  d E =-.924761E+03  mag=     1.0000
  23 F= -.92476013E+03 E0= -.92476013E+03  d E =-.924760E+03  mag=     1.0000
  24 F= -.92475137E+03 E0= -.92475137E+03  d E =-.924751E+03  mag=     1.0000
  25 F= -.92476922E+03 E0= -.92476922E+03  d E =-.924769E+03  mag=     1.0000
  26 F= -.92478187E+03 E0= -.92478187E+03  d E =-.924782E+03  mag=     1.0000
  27 F= -.92478506E+03 E0= -.92478506E+03  d E =-.924785E+03  mag=     1.0000
  28 F= -.92478912E+03 E0= -.92478912E+03  d E =-.924789E+03  mag=     1.0000
  29 F= -.92479101E+03 E0= -.92479101E+03  d E =-.924791E+03  mag=     1.0000
  30 F= -.92479334E+03 E0= -.92479334E+03  d E =-.924793E+03  mag=     1.0000
   1 F= -.92479465E+03 E0= -.92479465E+03  d E =-.539772E-20  mag=     1.0000

       N       E                     dE             d eps       ncg     rms          rms(c)
...
DAV:   3    -0.924793239881E+03    0.68934E-01   -0.28475E-01  1472   0.952E-01    0.583E-01
DAV:   4    -0.924796556945E+03   -0.33171E-02   -0.96495E-02  1648   0.672E-01    0.622E-01
DAV:   5    -0.924796424033E+03    0.13291E-03   -0.90427E-03  1600   0.358E-01    0.417E-01
DAV:   6    -0.924795439967E+03    0.98407E-03   -0.11902E-03  1328   0.117E-01    0.192E-01
DAV:   7    -0.924794686730E+03    0.75324E-03   -0.19736E-03  1240   0.112E-01    0.122E-01
DAV:   8    -0.924794651290E+03    0.35440E-04   -0.14902E-03  1464   0.832E-02
   1 F= -.92479465E+03 E0= -.92479465E+03  d E =-.539772E-20  mag=     1.0000

  free  energy   TOTEN  =      -924.79465129 eV
  energy  without entropy=     -924.79465129  energy(sigma->0) =     -924.79465129
```

It has 1 electron more than the nominal charges would give. It started from PET-MAD's structure, with the bonds round one or two ions bent to hold the extra charge, slightly shaken. In 32 steps F fell by 1.44 eV, E0 ended at −924.7947 eV, and the largest force ended at 0.047 eV/Å. The cell's moment is 1.00 μB. The relaxation and the second sampling of k took 91 min of wall time on 16 CPU cores.

Its atoms are H 1, Li 2 to 3, Na 4 to 19, Cl 20 to 59, Cu 60 to 61, Ga 62 to 63, Ag 64 to 65 and Cs 66 to 81. These are the relaxed atoms nearest to the defect, and any others that moved far or hold much spin, with the moments that VASP found in their spheres.

| Atom | From the defect (Å) | Offset x, y, z (Å) | Moved (Å) | Moment (μB) |
|---|---|---|---|---|
| H1 (the defect's) | 0.00 | 0.00 0.00 0.00 |  | 0.11 |
| Ag64 | 1.75 | 0.11 0.18 −1.73 | 0.19 | 0.12 |
| Ga63 | 2.04 | 0.73 −1.87 −0.34 | 0.11 | 0.24 |
| Cl55 | 2.91 | 0.66 −1.99 2.02 | 0.11 | 0.01 |
| Cs70 | 3.01 | 1.66 1.53 2.00 | 0.06 | 0.01 |
| Cs73 | 3.04 | −2.55 −0.26 1.63 | 0.02 | 0.00 |
| Cl30 | 3.22 | 1.29 2.54 −1.49 | 0.27 | 0.02 |
| Cl32 | 3.30 | −2.65 −0.14 −1.95 | 0.11 | 0.00 |
| Cl49 | 3.58 | 3.17 −1.62 −0.45 | 0.12 | 0.04 |
| Na14 | 4.04 | 3.56 0.97 −1.64 | 0.15 | 0.00 |
| Cl51 | 4.05 | −1.37 3.05 2.28 | 0.02 | 0.00 |
| Cs79 | 4.08 | −1.98 3.34 −1.24 | 0.07 | 0.00 |
| Cl21 | 4.16 | 1.42 −0.11 −3.91 | 0.09 | 0.01 |
| Cu60 | 4.28 | −1.80 0.63 −3.84 | 0.04 | 0.00 |

VASP's levels round the last filled one were these, in eV.

```
 spin component 1
 k-point     1 :       0.2300   -0.1880    0.2080
  band No.  band energies     occupation
    300       0.5060      1.00000
    301       0.8419      1.00000
    302       0.8596      1.00000
    303       0.9806      1.00000
    304       0.9853      1.00000
    305       1.6017      1.00000
    306       4.1212      0.00000
    307       4.1661      0.00000
    308       4.5251      0.00000
    309       4.6046      0.00000
    310       4.7913      0.00000
    311       5.0542      0.00000
 spin component 2
 k-point     1 :       0.2300   -0.1880    0.2080
  band No.  band energies     occupation
    299       0.4383      1.00000
    300       0.5065      1.00000
    301       0.8430      1.00000
    302       0.8604      1.00000
    303       0.9817      1.00000
    304       0.9855      1.00000
    305       2.5243      0.00000
    306       4.1289      0.00000
    307       4.2462      0.00000
    308       4.5307      0.00000
    309       4.7902      0.00000
    310       4.8127      0.00000
```

The mean potential at the atoms differs from the perfect cell's so that 0.000 eV is added to each, and the perfect cell's highest filled level, 0.977 eV, is taken away. The shares are from VASP's projections on the atoms.

| Spin | Band | Level (eV) | Filling | Atoms spanned | Largest shares |
|---|---|---|---|---|---|
| up | 305 | 0.62 | 1.00 | 4.9 | Ga63 34%, Ag64 23%, Cl26 14% |
| up | 306 | 3.14 | 0.00 | 8 | Ag65 25%, Ga62 20%, Cu61 8% |
| down | 304 | 0.01 | 1.00 | 1.5 | Cu61 81%, Cl23 5%, Cl47 4% |
| down | 305 | 1.55 | 0.00 | 4.6 | Ga63 37%, Ag64 21%, Cl26 13% |

E_defect − E_perfect = −924.7947 − (−922.7511) = −2.044 eV.

With the second sampling of k the same atoms gave this.

```
   1 F= -.92479820E+03 E0= -.92479820E+03  d E =-.937469E-13  mag=     1.0000
```

There the difference is −924.7982 − (−922.7549) = −2.043 eV. The error bar is √(0.000² + 0.004²), which is rounded to 0.01 eV.

Against the pure elements, with E_F = 0, E_f = −2.044 − (−3.397) = 1.35 ± 0.01 eV. It becomes 1.35 − (0.00) = 1.35 eV when Cl-rich and 1.35 − (0.00) = 1.35 eV when Cl-poor.

##### Charge −1

VASP printed this energy after each step of the relaxation, in eV, and then these last iterations.

```
   1 F= -.91935151E+03 E0= -.91935135E+03  d E =-.319184E-03
   1 F= -.92069395E+03 E0= -.92069395E+03  d E =-.920694E+03
   2 F= -.92165580E+03 E0= -.92165580E+03  d E =-.921656E+03
   3 F= -.92197442E+03 E0= -.92197442E+03  d E =-.921974E+03
   4 F= -.92208882E+03 E0= -.92208882E+03  d E =-.922089E+03
   5 F= -.92234342E+03 E0= -.92234342E+03  d E =-.922343E+03
   6 F= -.92248429E+03 E0= -.92248429E+03  d E =-.922484E+03
   7 F= -.92262659E+03 E0= -.92262659E+03  d E =-.922627E+03
   8 F= -.92272189E+03 E0= -.92272189E+03  d E =-.922722E+03
   9 F= -.92281643E+03 E0= -.92281643E+03  d E =-.922816E+03
  10 F= -.92287813E+03 E0= -.92287813E+03  d E =-.922878E+03
  11 F= -.92291506E+03 E0= -.92291506E+03  d E =-.922915E+03
  12 F= -.92293688E+03 E0= -.92293688E+03  d E =-.922937E+03
  13 F= -.92294858E+03 E0= -.92294858E+03  d E =-.922949E+03
  14 F= -.92295700E+03 E0= -.92295700E+03  d E =-.922957E+03
  15 F= -.92296205E+03 E0= -.92296205E+03  d E =-.922962E+03
  16 F= -.92297046E+03 E0= -.92297046E+03  d E =-.922970E+03
  17 F= -.92297938E+03 E0= -.92297938E+03  d E =-.922979E+03
  18 F= -.92298455E+03 E0= -.92298455E+03  d E =-.922985E+03
  19 F= -.92299263E+03 E0= -.92299263E+03  d E =-.922993E+03
  20 F= -.92299830E+03 E0= -.92299830E+03  d E =-.922998E+03
  21 F= -.92300279E+03 E0= -.92300279E+03  d E =-.923003E+03
  22 F= -.92300629E+03 E0= -.92300629E+03  d E =-.923006E+03
   1 F= -.92300864E+03 E0= -.92300864E+03  d E =-.502446E-23
   1 F= -.92295693E+03 E0= -.92295693E+03  d E =-.578213E-14
   1 F= -.92300944E+03 E0= -.92300944E+03  d E =-.654579E-17

       N       E                     dE             d eps       ncg     rms          rms(c)
...
DAV:   7    -0.923015071957E+03    0.26386E-01   -0.16219E-01   840   0.804E-01    0.673E-01
DAV:   8    -0.923012598252E+03    0.24737E-02   -0.26032E-02   832   0.464E-01    0.462E-01
DAV:   9    -0.923011097520E+03    0.15007E-02   -0.86885E-03   896   0.339E-01    0.232E-01
DAV:  10    -0.923010053209E+03    0.10443E-02   -0.56239E-03   864   0.284E-01    0.121E-01
DAV:  11    -0.923009587485E+03    0.46572E-03   -0.29181E-03   816   0.164E-01    0.130E-01
DAV:  12    -0.923009436326E+03    0.15116E-03   -0.93022E-04   552   0.778E-02
   1 F= -.92300944E+03 E0= -.92300944E+03  d E =-.654579E-17

  free  energy   TOTEN  =      -923.00943633 eV
  energy  without entropy=     -923.00943633  energy(sigma->0) =     -923.00943633
```

It has 2 electrons more than the nominal charges would give. It started from PET-MAD's structure, slightly shaken. In 26 steps F fell by 3.66 eV, E0 ended at −923.0094 eV, and the largest force ended at 0.058 eV/Å. Its electrons are even in number, and this run had no unpaired spins. The relaxation and the second sampling of k took 45 min of wall time on 16 CPU cores.

Its atoms are H 1, Li 2 to 3, Na 4 to 19, Cl 20 to 59, Cu 60 to 61, Ga 62 to 63, Ag 64 to 65 and Cs 66 to 81. These are the relaxed atoms nearest to the defect, and any others that moved far.

| Atom | From the defect (Å) | Offset x, y, z (Å) | Moved (Å) |
|---|---|---|---|
| H1 (the defect's) | 0.00 | 0.00 0.00 0.00 |  |
| Ag64 | 1.70 | 0.56 −0.58 −1.49 | 0.35 |
| Cs73 | 2.83 | −1.99 −1.14 1.65 | 0.02 |
| Cs70 | 2.95 | 2.11 0.65 1.96 | 0.14 |
| Cs79 | 3.06 | −1.37 2.49 −1.14 | 0.14 |
| Ga63 | 3.10 | 1.16 −2.85 −0.38 | 0.24 |
| Cl30 | 3.19 | 1.95 2.01 −1.53 | 0.65 |
| Cl32 | 3.28 | −2.44 −1.12 −1.88 | 0.33 |
| Cl51 | 3.42 | −0.87 2.24 2.43 | 0.14 |
| Cl55 | 3.75 | 1.16 −2.87 2.13 | 0.06 |
| Cu60 | 3.89 | −1.41 −0.26 −3.61 | 0.21 |
| Na14 | 4.20 | 3.89 0.15 −1.56 | 0.19 |
| Cl21 | 4.22 | 1.91 −0.95 −3.65 | 0.30 |
| Cl53 | 4.36 | −4.09 1.38 0.65 | 0.10 |
| Cl26 | 5.50 | 0.95 −5.41 −0.40 | 0.40 |
| Cs68 | 6.03 | 4.09 4.33 −0.96 | 0.35 |

VASP's levels round the last filled one were these, in eV.

```
 k-point     1 :       0.2300   -0.1880    0.2080
  band No.  band energies     occupation
    300       0.5396      2.00000
    301       0.8069      2.00000
    302       0.8379      2.00000
    303       0.9275      2.00000
    304       1.0330      2.00000
    305       1.5479      2.00000
    306       4.1424      0.00000
    307       4.3980      0.00000
    308       4.4727      0.00000
    309       4.6550      0.00000
    310       4.7623      0.00000
    311       4.8734      0.00000
```

The mean potential at the atoms differs from the perfect cell's so that −0.016 eV is added to each, and the perfect cell's highest filled level, 0.977 eV, is taken away. The shares are from VASP's projections on the atoms.

| Band | Level (eV) | Filling | Atoms spanned | Largest shares |
|---|---|---|---|---|
| 305 | 0.55 | 1.00 | 5.3 | Ag64 35%, Ga63 19%, H1 11% |
| 306 | 3.15 | 0.00 | 6.1 | Ag65 29%, Ga62 23%, Cu61 9% |

VASP's potentials at the atoms were these, in eV.

```
       1 -34.9218       2 -29.5157       3 -29.5128       4 -52.3813       5 -51.9663
       6 -52.4299       7 -52.2099       8 -52.4211       9 -52.5865      10 -52.3876
      11 -52.1186      12 -52.3382      13 -52.1264      14 -52.3890      15 -52.1204
      16 -52.2091      17 -52.4533      18 -52.3400      19 -52.1209      20 -96.8428
      21 -97.1622      22 -97.0568      23 -97.3674      24 -96.7406      25 -96.8610
      26 -96.9834      27 -97.2226      28 -96.5667      29 -97.7692      30 -96.2833
      31 -96.7335      32 -97.1717      33 -96.7307      34 -96.9715      35 -97.9255
      36 -96.6664      37 -96.7569      38 -96.8816      39 -97.0075      40 -96.7945
      41 -97.0581      42 -97.0090      43 -97.1228      44 -96.7616      45 -96.8371
      46 -97.7266      47 -97.2789      48 -96.5745      49 -97.2728      50 -97.0384
      51 -96.6122      52 -97.5566      53 -96.7420      54 -96.9351      55 -97.4391
      56 -96.6264      57 -96.7102      58 -96.8044      59 -97.0143      60 -73.6068
      61 -73.7421      62 -73.7298      63 -73.1120      64 -81.5033      65 -81.8522
      66 -54.7502      67 -54.8658      68 -54.7468      69 -54.7991      70 -54.6998
      71 -54.6273      72 -54.8624      73 -54.6735      74 -54.8480      75 -54.9169
      76 -54.8282      77 -54.9063      78 -54.9282      79 -54.5366      80 -54.8384
      81 -54.9954
```

The point-charge model gives +0.249 eV for the images. Beyond 6.78 Å the 36 far atoms' potentials differ from the model's by −0.024 V, with a scatter of 0.040 V. So E_corr = 0.249 − (−1)(−0.024) = +0.225 eV.

E_defect − E_perfect = −923.0094 − (−922.7511) = −0.258 eV.

With the second sampling of k the same atoms gave this.

```
   1 F= -.92301322E+03 E0= -.92301322E+03  d E =-.154086E-31
```

There the difference is −923.0132 − (−922.7549) = −0.258 eV. The error bar is √(0.000² + 0.040² + 0.002²), which is rounded to 0.04 eV.

Against the pure elements, with E_F = 0, E_f = −0.258 + (0.225) − (−3.397) + (−1)(−0.007) = 3.37 ± 0.04 eV. It becomes 3.37 − (0.00) = 3.37 eV when Cl-rich and 3.37 − (0.00) = 3.37 eV when Cl-poor.

##### Its transition levels

Its lowest states cross where E_F = (3.37 − (−0.95))/2 = 2.16 eV, from +1 to −1.

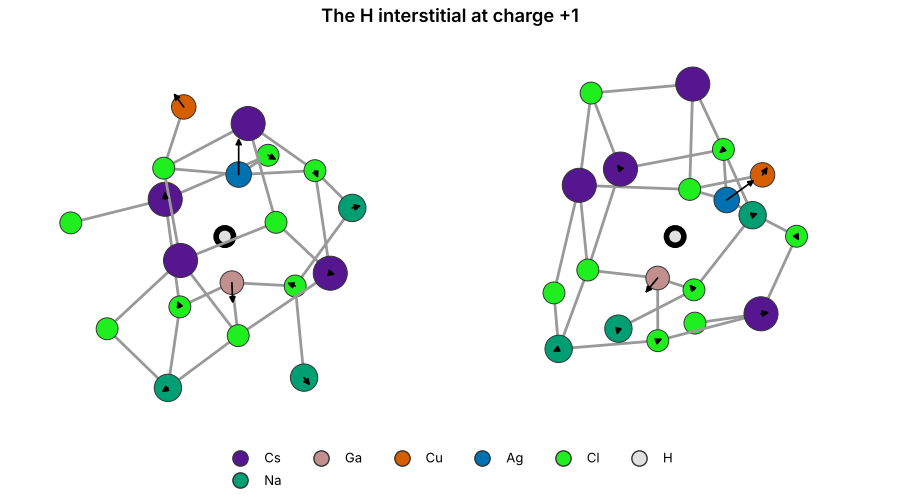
The relaxed atoms within 5.1 Å of the H interstitial at charge +1, in two views. The defect's own atom has a thick black ring. An arrow starts at an atom's new place and shows the move that brought it there, 2 times enlarged, where that is over 0.1 Å.

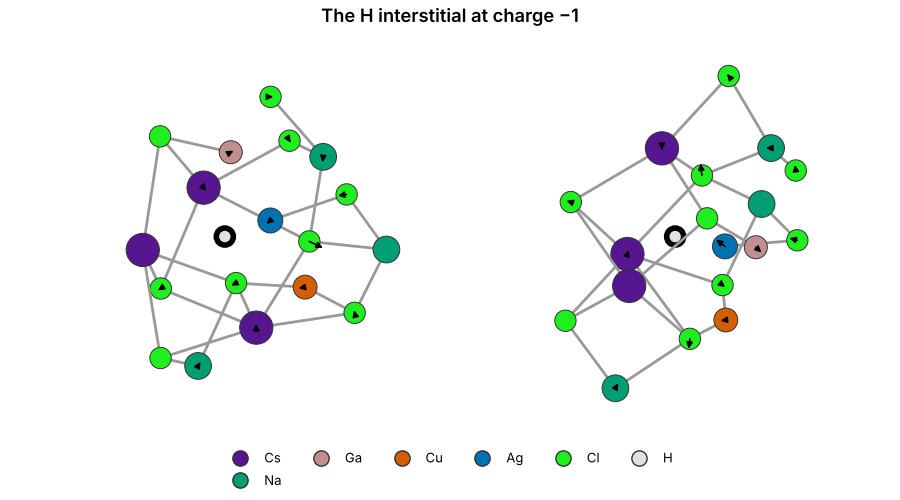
The relaxed atoms within 5.3 Å of the H interstitial at charge −1, in two views. The defect's own atom has a thick black ring. An arrow starts at an atom's new place and shows the move that brought it there, at true scale, where that is over 0.1 Å.

### All the dopants' energies

| Dopant | Charge | Cl-rich (eV) | Cl-poor (eV) | Error bar (eV) |
|---|---|---|---|---|
| Ca-on-Na substitute | +1 | −0.83 | −1.42 | 0.02 |
| Ca-on-Na substitute | 0 | 2.44 | 1.85 | 0.01 |
| Ca-on-Na substitute | −1 | 5.21 | 4.63 | 0.38 |
| Zn-on-Li substitute | +1 | −0.92 | −1.51 | 0.02 |
| Zn-on-Li substitute | 0 | 2.37 | 1.79 | 0.01 |
| Zn-on-Li substitute | −1 | 5.20 | 4.62 | 0.32 |
| S-on-Cl substitute | +1 | −0.56 | −0.80 | 0.08 |
| S-on-Cl substitute | 0 | 1.49 | 1.25 | 0.01 |
| S-on-Cl substitute | −1 | 3.17 | 2.93 | 0.03 |
| Sr-on-Ag substitute | +1 | 1.01 | −0.16 | 0.04 |
| Sr-on-Ag substitute | 0 | 4.06 | 2.88 | 0.01 |
| Sr-on-Ag substitute | −1 | 8.21 | 7.04 | 0.14 |
| Zn-on-Cu substitute | +1 | −0.72 | −1.89 | 0.04 |
| Zn-on-Cu substitute | 0 | 2.37 | 1.20 | 0.01 |
| Zn-on-Cu substitute | −1 | 5.43 | 4.25 | 0.10 |
| Mg-on-Ga substitute | +1 | −1.59 | −1.01 | 0.17 |
| Mg-on-Ga substitute | 0 | 1.10 | 1.69 | 0.01 |
| Mg-on-Ga substitute | −1 | 3.53 | 4.12 | 0.03 |
| H interstitial | +1 | −0.95 | −0.95 | 0.03 |
| H interstitial | 0 | 1.35 | 1.35 | 0.01 |
| H interstitial | −1 | 3.37 | 3.37 | 0.04 |

These are for a Fermi level at the valence band's top. A value that stays negative at the crystal's own Fermi level means that the dopant would alloy with it, or form a compound that wasn't counted.

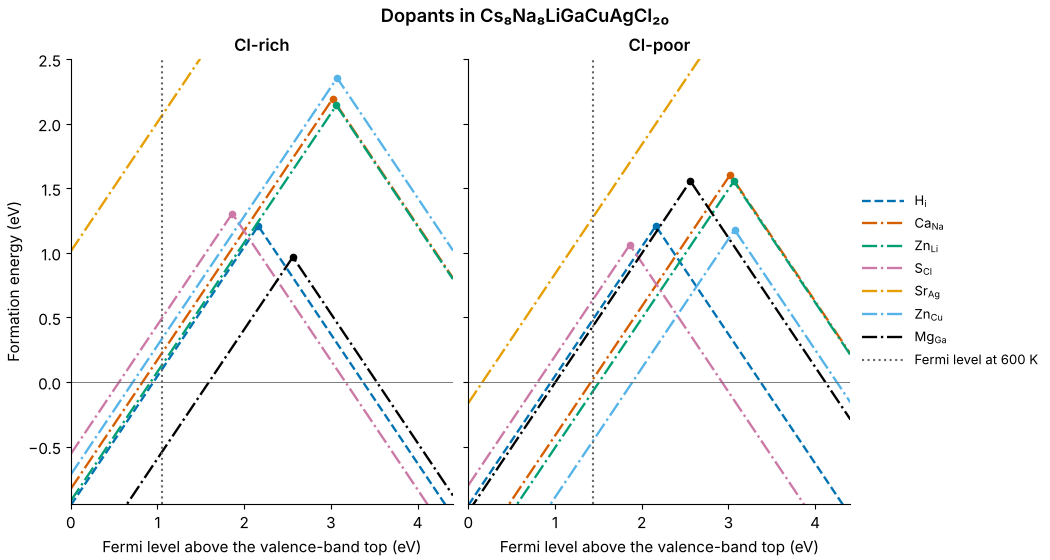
Each dopant's formation energy against the Fermi level, in the lowest of the charge states that gave an energy, under Cl-rich and Cl-poor conditions. A line's slope is the charge, and a dot is a transition level. Each dopant is as rich as its element and the binaries that were calculated allow, and its subscript is the site that it takes, or i between the sites. The dotted line is the Fermi level at which the undoped crystal is neutral at 600 K. Lines above 2.5 eV or below −0.9 eV are cut off.

| Dopant | Transition levels (eV above the valence band's top) |
|---|---|
| Ca-on-Na substitute | (+1/−1) at 3.02 ± 0.19 |
| Zn-on-Li substitute | (+1/−1) at 3.06 ± 0.16 |
| S-on-Cl substitute | (+1/−1) at 1.86 ± 0.04 |
| Sr-on-Ag substitute | (+1/0) at 3.04 ± 0.04; (0/−1) at 4.16 ± 0.14; at 0 the electron is mainly on a host Ga |
| Zn-on-Cu substitute | (+1/−1) at 3.07 ± 0.05 |
| Mg-on-Ga substitute | (+1/−1) at 2.56 ± 0.09; at −1 an electron is mainly on a host Ag |
| H interstitial | (+1/−1) at 2.16 ± 0.02 |

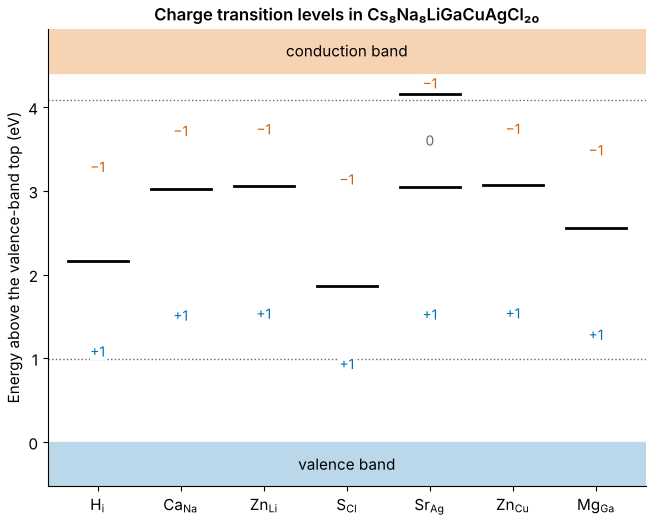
Each dopant's transition levels in the gap, as black bars, with the charge that it takes for a Fermi level between them. Only some charges were tried, so a level can be missing, most of all for a dear defect. One without a bar keeps one of those charges across the gap, and a range too narrow for a label has none. The band edges are HSE06's, and the dotted lines are those of r²SCAN+rVV10.

### What doping would give

For each dopant the neutrality of the crystal was solved again, with 1.0×10¹⁸ of its atoms per cm³ put in whether or not they would dissolve. The native defects reach equilibrium with them at 600 K, and all are then frozen and cooled to 300 K. Where native defects are cheap they take up a dopant's charge, and the carriers stay near the undoped crystal's, which has 2.4×10⁵ holes and under 1 electrons per cm³ when Cl-rich and under 1 holes and under 1 electrons per cm³ when Cl-poor. Electrons are taken to trap themselves, by 0.85 ± 0.07 eV with HSE06's edge, and those that have aren't counted as free.

| Dopant | Condition | Fermi level at 600 K (eV) | Commonest native defect (cm⁻³) | Fermi level at 300 K (eV) | Free holes (cm⁻³) | Free electrons (cm⁻³) | Self-trapped carriers (cm⁻³) | The sought free carrier, middle 68% of 150 draws from the error bars |
|---|---|---|---|---|---|---|---|---|
| Ca-on-Na substitute | Cl-rich | 1.05 | Cu-on-Ga antisite, 8.6×10²⁰ | 0.99 | 2.3×10⁵ | under 1 | under 1 | electrons, under 1 |
| Ca-on-Na substitute | Cl-poor | 1.44 | Li-on-Cu antisite, 8.6×10²⁰ | 1.53 | under 1 | under 1 | under 1 | electrons, under 1 |
| Zn-on-Li substitute | Cl-rich | 1.05 | Cu-on-Ga antisite, 8.6×10²⁰ | 0.99 | 2.3×10⁵ | under 1 | under 1 | electrons, under 1 |
| Zn-on-Li substitute | Cl-poor | 1.44 | Li-on-Cu antisite, 8.6×10²⁰ | 1.53 | under 1 | under 1 | under 1 | electrons, under 1 |
| S-on-Cl substitute | Cl-rich | 1.05 | Cu-on-Ga antisite, 8.6×10²⁰ | 0.99 | 2.3×10⁵ | under 1 | under 1 | electrons, under 1 |
| S-on-Cl substitute | Cl-poor | 1.44 | Li-on-Cu antisite, 8.6×10²⁰ | 1.53 | under 1 | under 1 | under 1 | electrons, under 1 |
| Sr-on-Ag substitute | Cl-rich | 1.05 | Cu-on-Ga antisite, 8.6×10²⁰ | 0.99 | 2.3×10⁵ | under 1 | under 1 | electrons, under 1 |
| Sr-on-Ag substitute | Cl-poor | 1.44 | Li-on-Cu antisite, 8.6×10²⁰ | 1.53 | under 1 | under 1 | under 1 | electrons, under 1 |
| Zn-on-Cu substitute | Cl-rich | 1.05 | Cu-on-Ga antisite, 8.6×10²⁰ | 0.99 | 2.3×10⁵ | under 1 | under 1 | electrons, under 1 |
| Zn-on-Cu substitute | Cl-poor | 1.44 | Li-on-Cu antisite, 8.6×10²⁰ | 1.53 | under 1 | under 1 | under 1 | electrons, under 1 |
| Mg-on-Ga substitute | Cl-rich | 1.05 | Cu-on-Ga antisite, 8.6×10²⁰ | 0.99 | 2.3×10⁵ | under 1 | under 1 | electrons, under 1 |
| Mg-on-Ga substitute | Cl-poor | 1.44 | Li-on-Cu antisite, 8.6×10²⁰ | 1.53 | under 1 | under 1 | under 1 | electrons, under 1 |
| H interstitial | Cl-rich | 1.05 | Cu-on-Ga antisite, 8.6×10²⁰ | 0.99 | 2.3×10⁵ | under 1 | under 1 | electrons, under 1 |
| H interstitial | Cl-poor | 1.44 | Li-on-Cu antisite, 8.6×10²⁰ | 1.53 | under 1 | under 1 | under 1 | electrons, under 1 |

### Limits

Each dopant was tried on one site, from one start for each charge, or from two spin states for a second carrier on an anion or in a d shell, and all of hydrogen's charges started from its neutral structure, with +1 also started as a proton on the one anion nearest to that. One that would rather sit elsewhere, or pair with a native defect, could compensate itself, and that wasn't tested. The error bars leave out the cell's size and the functional.

For the Zn-on-Li substitute at −1 the last electron's orbital lies largely on a host Ag and Ga, 7.1 and 7.5 Å away; for the Ca-on-Na substitute at −1 the last electron's orbital lies largely on a host Ag and Ga, 7.3 and 7.3 Å away, so the host may be trapping them rather than the defect; a level that involves such a charge is doubtful, as the charge correction puts the carrier at the defect.

## Optical transitions of the defects in polymorph F2 of Cs₈Na₈LiGaCuAgCl₂₀

Light moves an electron faster than the atoms can follow. So a defect absorbs at its level's distance from a band plus the energy by which its new charge then relaxes, and emits at that distance less the relaxation of its old one. Each of those relaxation energies needs one charge calculated with the atoms where the other charge had left them.

The supercell of 80 atoms, the settings of VASP's r²SCAN+rVV10, the formation energy and the crystal's chemical potentials are those of the native point defects. There the perfect cell's energy was −922.7511 eV, and HSE06's band edges gave E_v = −0.007 eV and a gap of 4.41 eV.

In such a cell the atoms screen the old charge q′, and only the electrons screen the new one, q. A unit charge's images cost 0.5913 eV with the electronic permittivity (as DFT gave it for the dielectric response, with principal values of 2.61, 2.62 and 2.68) and 0.2491 eV with the static one, so the relaxed atoms hold a charge p = −q′(1 − 0.2491/0.5913). After Gake, Kumagai, Freysoldt and Oba, the correction is then the old charge's own, less 0.5913(q′ + p)², plus 0.5913(q + p)², less (q + p)C + (q − q′)C′. C is the constant by which the sudden change of potential at the far atoms differs from a point charge's, and C′ is the old charge's such constant, from its table. That point charge is put on the atom with the largest share of the orbital, if that is over a quarter, and otherwise on the defect. A transition's error bar has those two constants' scatter and the two states' change with k. Levels in the gap were taken with common defects first. The list needn't be complete, and some of its defects may be rare.

### The Cu-on-Ga antisite (0/−1)

Among the native defects, the two relaxed states gave these values.

| State | E_defect − E_perfect (eV) | Far atoms' constant (V) | E_corr (eV) | E_f against the pure elements, at E_F = 0 (eV) |
|---|---|---|---|---|
| Cu-on-Ga antisite at 0 | 1.578 | 0.000 | 0.000 | 1.08 |
| Cu-on-Ga antisite at −1 | 4.201 | 0.020 | 0.269 | 3.98 |

At charge 0, with the atoms of charge −1, VASP ended with these iterations and levels, in eV.

```
       N       E                     dE             d eps       ncg     rms          rms(c)
...
DAV:  10    -0.920239301236E+03   -0.13085E-03   -0.27446E-03   568   0.122E-01    0.321E-01
DAV:  11    -0.920238643727E+03    0.65751E-03   -0.26525E-03   680   0.191E-01    0.175E-01
DAV:  12    -0.920237727768E+03    0.91596E-03   -0.15659E-03   632   0.177E-01    0.158E-01
DAV:  13    -0.920237065531E+03    0.66224E-03   -0.26303E-03   680   0.233E-01    0.903E-02
DAV:  14    -0.920237180128E+03   -0.11460E-03   -0.20862E-03   672   0.955E-02    0.439E-02
DAV:  15    -0.920237180320E+03   -0.19175E-06   -0.13677E-04   360   0.496E-02
   1 F= -.92023718E+03 E0= -.92023718E+03  d E =-.807267E-11

  free  energy   TOTEN  =      -920.23718032 eV
  energy  without entropy=     -920.23718032  energy(sigma->0) =     -920.23718032

 k-point     1 :       0.2300   -0.1880    0.2080
  band No.  band energies     occupation
    298       0.4774      2.00000
    299       0.5391      2.00000
    300       0.6134      2.00000
    301       0.6188      2.00000
    302       0.9791      2.00000
    303       1.0850      2.00000
    304       1.2819      0.00000
    305       4.1256      0.00000
    306       4.2506      0.00000
    307       4.5980      0.00000
    308       4.6569      0.00000
    309       4.8627      0.00000
```

This single point took 5 min of wall time on 16 CPU cores. Its potentials at the atoms were these, and are compared with those of the old charge's relaxed cell. Its atoms are Li 1 to 2, Na 3 to 18, Cl 19 to 58, Cu 59 to 61, Ga 62, Ag 63 to 64 and Cs 65 to 80.

```
       1 -29.3576       2 -29.4998       3 -52.2483       4 -52.0044       5 -52.6915
       6 -52.0683       7 -52.3123       8 -52.6552       9 -52.1239      10 -51.9287
      11 -52.1814      12 -52.1550      13 -52.5869      14 -52.0187      15 -52.2614
      16 -52.3609      17 -52.2385      18 -52.0030      19 -96.6286      20 -96.8899
      21 -96.8818      22 -97.3423      23 -96.8011      24 -96.7369      25 -97.6434
      26 -97.0850      27 -96.5109      28 -98.2172      29 -96.9934      30 -96.6970
      31 -97.4940      32 -96.7353      33 -96.9163      34 -97.7360      35 -96.4754
      36 -96.5696      37 -96.8208      38 -96.8120      39 -96.6634      40 -97.3819
      41 -96.8409      42 -97.1634      43 -96.6970      44 -96.7828      45 -97.5614
      46 -97.3722      47 -96.4863      48 -97.6735      49 -97.4900      50 -96.5606
      51 -98.1175      52 -96.7246      53 -96.8299      54 -97.7296      55 -96.4888
      56 -96.6581      57 -96.6341      58 -96.8868      59 -73.5818      60 -74.9907
      61 -74.0976      62 -73.6116      63 -81.7182      64 -82.7700      65 -54.8508
      66 -54.7471      67 -54.8872      68 -54.6911      69 -54.7510      70 -54.7618
      71 -54.7726      72 -54.9032      73 -54.7876      74 -54.6750      75 -54.7777
      76 -54.9727      77 -55.0731      78 -54.5760      79 -54.7335      80 -55.1674
```

Here p = 0.579, and C = 0.031 V with a scatter of 0.034 V, so the correction is 0.269 − 0.5913 × (−0.421)² + 0.5913 × (0.579)² − (0.579)(0.031) − (+1)(0.020) = +0.324 eV. Charge 0 then relaxes by (−920.2372 + (0.324)) − (−921.1727 + (0.000)) = 1.26 eV.

At charge −1, with the atoms of charge 0, VASP ended with these iterations and levels, in eV.

```
       N       E                     dE             d eps       ncg     rms          rms(c)
...
DAV:  11    -0.917527243543E+03   -0.52673E-01   -0.21662E-01  1784   0.128E+00    0.922E-01
DAV:  12    -0.917531108707E+03   -0.38652E-02   -0.43684E-02  1816   0.111E+00    0.589E-01
DAV:  13    -0.917533860079E+03   -0.27514E-02   -0.16383E-02  1704   0.587E-01    0.358E-01
DAV:  14    -0.917534957408E+03   -0.10973E-02   -0.95167E-03  1640   0.430E-01    0.165E-01
DAV:  15    -0.917534931659E+03    0.25749E-04   -0.31630E-03  1592   0.173E-01    0.132E-01
DAV:  16    -0.917534773969E+03    0.15769E-03   -0.13994E-03  1416   0.119E-01
   1 F= -.91753477E+03 E0= -.91753477E+03  d E =-.112536E-10  mag=     1.0000

  free  energy   TOTEN  =      -917.53477397 eV
  energy  without entropy=     -917.53477397  energy(sigma->0) =     -917.53477397

 spin component 1
 k-point     1 :       0.2300   -0.1880    0.2080
  band No.  band energies     occupation
    299       1.0155      1.00000
    300       1.1302      1.00000
    301       1.3067      1.00000
    302       1.3795      1.00000
    303       1.5459      1.00000
    304       3.8400      1.00000
    305       4.0230      0.00000
    306       4.3623      0.00000
    307       4.6662      0.00000
    308       4.8845      0.00000
    309       5.1396      0.00000
    310       5.3519      0.00000
 spin component 2
 k-point     1 :       0.2300   -0.1880    0.2080
  band No.  band energies     occupation
    298       1.0031      1.00000
    299       1.0625      1.00000
    300       1.1404      1.00000
    301       1.3172      1.00000
    302       1.4282      1.00000
    303       1.5956      1.00000
    304       4.0560      0.00000
    305       4.3398      0.00000
    306       4.4151      0.00000
    307       4.7251      0.00000
    308       4.9414      0.00000
    309       5.1862      0.00000
```

This single point took 3 min of wall time on 16 CPU cores. Its potentials at the atoms were these, and are compared with those of the old charge's relaxed cell. Its atoms are Li 1 to 2, Na 3 to 18, Cl 19 to 58, Cu 59 to 61, Ga 62, Ag 63 to 64 and Cs 65 to 80.

```
       1 -29.4997       2 -29.7664       3 -52.4146       4 -52.3294       5 -52.1485
       6 -52.3382       7 -52.1877       8 -52.4623       9 -52.4592      10 -52.2534
      11 -52.5322      12 -52.1319      13 -52.6899      14 -52.2011      15 -52.5462
      16 -52.6208      17 -52.4255      18 -52.3236      19 -96.7975      20 -97.1528
      21 -97.0914      22 -97.2244      23 -96.9399      24 -96.9197      25 -97.8006
      26 -97.3490      27 -96.6229      28 -97.2099      29 -97.1722      30 -96.8098
      31 -97.6606      32 -96.9058      33 -96.9970      34 -96.9003      35 -96.7462
      36 -96.7110      37 -96.8608      38 -97.1244      39 -96.9255      40 -96.6933
      41 -97.1805      42 -97.4881      43 -96.8340      44 -96.9536      45 -96.7187
      46 -97.2142      47 -96.4682      48 -97.8326      49 -96.6487      50 -96.7586
      51 -97.1049      52 -96.7473      53 -97.1071      54 -98.0151      55 -96.7591
      56 -96.7144      57 -96.9687      58 -97.1163      59 -73.7859      60 -73.1276
      61 -73.3204      62 -73.7502      63 -81.8862      64 -80.5688      65 -54.7740
      66 -54.8590      67 -54.8435      68 -54.9569      69 -55.1059      70 -54.6224
      71 -54.8332      72 -55.0875      73 -54.8814      74 -54.9653      75 -54.8877
      76 -54.5070      77 -54.6778      78 -54.5896      79 -55.0072      80 -54.8020
```

Here p = 0.000, and C = −0.077 V with a scatter of 0.065 V, so the correction is 0.000 − 0.5913 × (0.000)² + 0.5913 × (−1.000)² − (−1.000)(−0.077) − (−1)(0.000) = +0.514 eV. Charge −1 then relaxes by (−917.5348 + (0.514)) − (−918.5502 + (0.269)) = 1.26 eV.

The level is the difference of the two formation energies, 3.98 − (1.08) = 2.90 eV above the valence band. Between the two relaxed structures the atoms move by ΔQ = √(Σ m Δr²) = 10.86 amu^½ Å, and the furthest by 0.82 Å. ΔQ counts only the supercell's atoms, so the frequency takes the relaxation energies E′ before any correction, 0.936 eV at charge 0 and 1.015 eV at −1. Taking that one coordinate as harmonic, ħω = ħ√(2E′)/ΔQ is then 8.1 and 8.5 meV. The Huang–Rhys factors, the corrected energies over those, are 154.7 and 148.5. An emission band's width is √(8 ln 2) S_g ħω_g √(coth(ħω_e/2kT)/S_e), where g is the state that it ends in and e the one that it starts from.

| The carrier comes from or goes to the | Zero-phonon line (eV) | Absorption (eV) | Emission (eV) | Width at 300 K (eV) |
|---|---|---|---|---|
| conduction band | 4.41 − 2.90 = 1.51 | 1.51 + 1.26 = 2.77 ± 0.04 | 1.51 − 1.26 = 0.25 ± 0.07 | 0.60 |
| valence band | 2.90 | 2.90 + 1.26 = 4.16 ± 0.07 | 2.90 − 1.26 = 1.64 ± 0.04 | 0.60 |

### The Cu-on-Ga antisite (−1/−2)

Among the native defects, the two relaxed states gave these values.

| State | E_defect − E_perfect (eV) | Far atoms' constant (V) | E_corr (eV) | E_f against the pure elements, at E_F = 0 (eV) |
|---|---|---|---|---|
| Cu-on-Ga antisite at −1 | 4.201 | 0.020 | 0.269 | 3.98 |
| Cu-on-Ga antisite at −2 | 6.582 | −0.033 | 0.931 | 7.03 |

At charge −1, with the atoms of charge −2, VASP ended with these iterations and levels, in eV.

```
       N       E                     dE             d eps       ncg     rms          rms(c)
...
DAV:  22    -0.917741651330E+03    0.14604E-01   -0.47573E-02  1304   0.374E-01    0.338E-01
DAV:  23    -0.917752223005E+03   -0.10572E-01   -0.48214E-03  1200   0.180E-01    0.243E-01
DAV:  24    -0.917752535881E+03   -0.31288E-03   -0.85903E-04   832   0.695E-02    0.603E-01
DAV:  25    -0.917751662900E+03    0.87298E-03   -0.21704E-03   808   0.115E-01    0.686E-02
DAV:  26    -0.917752273131E+03   -0.61023E-03   -0.59175E-04   936   0.555E-02    0.104E-01
DAV:  27    -0.917752314931E+03   -0.41800E-04   -0.14071E-04   744   0.380E-02
   1 F= -.91775231E+03 E0= -.91775202E+03  d E =-.589742E-03  mag=     1.0000

  free  energy   TOTEN  =      -917.75231493 eV
  energy  without entropy=     -917.75172519  energy(sigma->0) =     -917.75202006

 spin component 1
 k-point     1 :       0.2300   -0.1880    0.2080
  band No.  band energies     occupation
    299       0.4976      1.00000
    300       0.5609      1.00000
    301       0.5992      1.00000
    302       0.6896      1.00000
    303       0.9615      1.00000
    304       1.0492      1.00000
    305       3.5873      0.00000
    306       4.3319      0.00000
    307       4.4520      0.00000
    308       4.5045      0.00000
    309       4.5694      0.00000
    310       4.8569      0.00000
 spin component 2
 k-point     1 :       0.2300   -0.1880    0.2080
  band No.  band energies     occupation
    298       0.4674      1.00000
    299       0.5839      1.00000
    300       0.6250      1.00000
    301       0.7113      1.00000
    302       0.9725      1.00000
    303       1.1509      0.99244
    304       1.2196      0.00756
    305       3.7365      0.00000
    306       4.3447      0.00000
    307       4.5062      0.00000
    308       4.7156      0.00000
    309       4.7753      0.00000
```

This single point took 10 min of wall time on 16 CPU cores. Its potentials at the atoms were these, and are compared with those of the old charge's relaxed cell. Its atoms are Li 1 to 2, Na 3 to 18, Cl 19 to 58, Cu 59 to 61, Ga 62, Ag 63 to 64 and Cs 65 to 80.

```
       1 -29.4344       2 -29.5176       3 -52.3177       4 -52.0339       5 -52.5104
       6 -52.0576       7 -52.3723       8 -52.5742       9 -52.1562      10 -52.0281
      11 -52.3223      12 -52.0942      13 -52.5947      14 -52.1367      15 -52.1796
      16 -52.4913      17 -52.4275      18 -52.0483      19 -96.7889      20 -97.0944
      21 -96.9249      22 -97.2499      23 -96.8210      24 -96.8499      25 -97.6911
      26 -97.1074      27 -96.6207      28 -96.8347      29 -97.0755      30 -96.7239
      31 -97.3684      32 -96.8208      33 -96.9006      34 -97.5651      35 -96.5476
      36 -96.3756      37 -96.8349      38 -96.9171      39 -96.6543      40 -96.8206
      41 -96.9606      42 -97.3462      43 -96.5871      44 -96.8323      45 -97.4655
      46 -97.4453      47 -96.5271      48 -97.7914      49 -97.2947      50 -96.6734
      51 -97.7375      52 -96.6436      53 -96.9132      54 -97.7942      55 -96.5396
      56 -96.7356      57 -96.7231      58 -97.0072      59 -73.5338      60 -74.2237
      61 -74.3406      62 -73.6907      63 -81.7901      64 -82.2304      65 -54.7263
      66 -54.7545      67 -54.8712      68 -54.8868      69 -54.8960      70 -54.9028
      71 -54.8873      72 -54.8233      73 -54.8892      74 -54.8491      75 -54.8039
      76 -54.9329      77 -55.0984      78 -54.6241      79 -54.8054      80 -55.0957
```

Here p = 1.157, and C = 0.052 V with a scatter of 0.046 V, so the correction is 0.931 − 0.5913 × (−0.843)² + 0.5913 × (0.157)² − (0.157)(0.052) − (+1)(−0.033) = +0.550 eV. Charge −1 then relaxes by (−917.7520 + (0.550)) − (−918.5502 + (0.269)) = 1.08 eV.

At charge −2, with the atoms of charge −1, VASP ended with these iterations and levels, in eV.

```
       N       E                     dE             d eps       ncg     rms          rms(c)
...
DAV:   7    -0.915294015520E+03    0.19231E-01   -0.18616E-01   984   0.210E+00    0.476E-01
DAV:   8    -0.915295119853E+03   -0.11043E-02   -0.45684E-02   816   0.584E-01    0.429E-01
DAV:   9    -0.915294381593E+03    0.73826E-03   -0.32101E-03   736   0.177E-01    0.261E-01
DAV:  10    -0.915293660231E+03    0.72136E-03   -0.79666E-03   768   0.234E-01    0.228E-01
DAV:  11    -0.915293322171E+03    0.33806E-03   -0.16235E-03   632   0.142E-01    0.155E-01
DAV:  12    -0.915293269715E+03    0.52456E-04   -0.47446E-04   472   0.439E-02
   1 F= -.91529327E+03 E0= -.91529327E+03  d E =-.359279E-35

  free  energy   TOTEN  =      -915.29326971 eV
  energy  without entropy=     -915.29326971  energy(sigma->0) =     -915.29326971

 k-point     1 :       0.2300   -0.1880    0.2080
  band No.  band energies     occupation
    299       1.9815      2.00000
    300       2.0509      2.00000
    301       2.0729      2.00000
    302       2.3055      2.00000
    303       2.4041      2.00000
    304       3.5347      2.00000
    305       3.9274      0.00000
    306       4.2275      0.00000
    307       4.5518      0.00000
    308       4.8111      0.00000
    309       5.0646      0.00000
    310       5.2760      0.00000
```

This single point took 4 min of wall time on 16 CPU cores. Its potentials at the atoms were these, and are compared with those of the old charge's relaxed cell. Its atoms are Li 1 to 2, Na 3 to 18, Cl 19 to 58, Cu 59 to 61, Ga 62, Ag 63 to 64 and Cs 65 to 80.

```
       1 -29.6508       2 -29.7241       3 -52.5149       4 -52.3564       5 -52.0959
       6 -52.3259       7 -52.1545       8 -52.3076       9 -52.5716      10 -52.3870
      11 -52.6389      12 -52.0065      13 -52.6921      14 -52.3649      15 -52.6292
      16 -52.7671      17 -52.4926      18 -52.3378      19 -96.9002      20 -97.2982
      21 -97.1475      22 -97.1869      23 -96.8873      24 -97.0515      25 -97.9497
      26 -97.4919      27 -96.7086      28 -96.6306      29 -97.2736      30 -96.7938
      31 -97.7355      32 -96.8678      33 -97.0318      34 -96.5959      35 -96.7788
      36 -96.7562      37 -96.8557      38 -97.2692      39 -97.0109      40 -96.3268
      41 -97.3199      42 -97.6227      43 -96.8236      44 -96.9250      45 -96.3345
      46 -97.1512      47 -96.5667      48 -97.9648      49 -96.2742      50 -96.9083
      51 -96.7725      52 -96.7728      53 -97.1701      54 -98.1760      55 -96.8211
      56 -96.7973      57 -97.0541      58 -97.1600      59 -73.9367      60 -71.9565
      61 -73.2199      62 -73.9778      63 -82.0861      64 -79.6029      65 -54.8223
      66 -54.8735      67 -54.8192      68 -55.1406      69 -55.2072      70 -54.5896
      71 -54.8342      72 -55.1694      73 -54.9106      74 -55.1185      75 -54.9063
      76 -54.2976      77 -54.5599      78 -54.7257      79 -55.1721      80 -54.6627
```

Here p = 0.579, and C = −0.044 V with a scatter of 0.027 V, so the correction is 0.269 − 0.5913 × (−0.421)² + 0.5913 × (−1.421)² − (−1.421)(−0.044) − (−1)(0.020) = +1.315 eV. Charge −2 then relaxes by (−915.2933 + (1.315)) − (−916.1687 + (0.931)) = 1.26 eV.

The level is the difference of the two formation energies, 7.03 − (3.98) = 3.05 eV above the valence band. Between the two relaxed structures the atoms move by ΔQ = √(Σ m Δr²) = 13.36 amu^½ Å, and the furthest by 0.78 Å. ΔQ counts only the supercell's atoms, so the frequency takes the relaxation energies E′ before any correction, 0.798 eV at charge −1 and 0.875 eV at −2. Taking that one coordinate as harmonic, ħω = ħ√(2E′)/ΔQ is then 6.1 and 6.4 meV. The Huang–Rhys factors, the corrected energies over those, are 176.6 and 196.7. An emission band's width is √(8 ln 2) S_g ħω_g √(coth(ħω_e/2kT)/S_e), where g is the state that it ends in and e the one that it starts from.

| The carrier comes from or goes to the | Zero-phonon line (eV) | Absorption (eV) | Emission (eV) | Width at 300 K (eV) |
|---|---|---|---|---|
| conduction band | 4.41 − 3.05 = 1.36 | 1.36 + 1.08 = 2.44 ± 0.10 | 1.36 − 1.26 = 0.10 ± 0.06 | 0.65 |
| valence band | 3.05 | 3.05 + 1.26 = 4.31 ± 0.06 | 3.05 − 1.08 = 1.97 ± 0.10 | 0.52 |

### The Ag-on-Ga antisite (0/−1)

Among the native defects, the two relaxed states gave these values.

| State | E_defect − E_perfect (eV) | Far atoms' constant (V) | E_corr (eV) | E_f against the pure elements, at E_F = 0 (eV) |
|---|---|---|---|---|
| Ag-on-Ga antisite at 0 | −8.788 | 0.000 | 0.000 | 1.23 |
| Ag-on-Ga antisite at −1 | −6.457 | −0.030 | 0.219 | 3.78 |

At charge 0, with the atoms of charge −1, VASP ended with these iterations and levels, in eV.

```
       N       E                     dE             d eps       ncg     rms          rms(c)
...
DAV:  12    -0.930628344712E+03    0.10131E-03   -0.18564E-03   648   0.183E-01    0.325E-01
DAV:  13    -0.930627840206E+03    0.50451E-03   -0.32952E-04   376   0.831E-02    0.308E-01
DAV:  14    -0.930627670341E+03    0.16986E-03   -0.40867E-04   432   0.542E-02    0.315E-01
DAV:  15    -0.930627288921E+03    0.38142E-03   -0.15828E-04   352   0.582E-02    0.299E-01
DAV:  16    -0.930627103361E+03    0.18556E-03   -0.16323E-04   360   0.314E-02    0.289E-01
DAV:  17    -0.930626966657E+03    0.13670E-03   -0.69484E-05   352   0.297E-02
   1 F= -.93062697E+03 E0= -.93062697E+03  d E =-.466004E-07

  free  energy   TOTEN  =      -930.62696666 eV
  energy  without entropy=     -930.62696661  energy(sigma->0) =     -930.62696663

 k-point     1 :       0.2300   -0.1880    0.2080
  band No.  band energies     occupation
    298       0.3769      2.00000
    299       0.4214      2.00000
    300       0.4366      2.00000
    301       0.5647      2.00000
    302       0.8629      2.00000
    303       0.9582      2.00000
    304       1.1029      0.00000
    305       3.7894      0.00000
    306       4.2846      0.00000
    307       4.6115      0.00000
    308       4.6824      0.00000
    309       4.9058      0.00000
```

This single point took 6 min of wall time on 16 CPU cores. Its potentials at the atoms were these, and are compared with those of the old charge's relaxed cell. Its atoms are Li 1 to 2, Na 3 to 18, Cl 19 to 58, Cu 59 to 60, Ga 61, Ag 62 to 64 and Cs 65 to 80.

```
       1 -29.3384       2 -29.4651       3 -52.2196       4 -51.9640       5 -52.6170
       6 -51.9899       7 -52.1995       8 -52.5891       9 -52.0752      10 -51.8880
      11 -52.1630      12 -52.1860      13 -52.5482      14 -51.9593      15 -52.1844
      16 -52.3205      17 -52.2372      18 -51.9519      19 -96.5815      20 -96.8955
      21 -96.8670      22 -97.3803      23 -96.8229      24 -96.7406      25 -97.5850
      26 -97.0909      27 -96.5034      28 -97.6798      29 -96.9143      30 -96.6524
      31 -97.4903      32 -96.7223      33 -96.8560      34 -97.5171      35 -96.4316
      36 -96.4542      37 -96.7805      38 -96.7982      39 -96.6101      40 -97.5231
      41 -96.8034      42 -97.2215      43 -96.6806      44 -96.7713      45 -97.1838
      46 -97.4721      47 -96.4602      48 -97.6546      49 -97.6075      50 -96.5001
      51 -98.2004      52 -96.6575      53 -96.7594      54 -97.6856      55 -96.4708
      56 -96.5695      57 -96.5989      58 -96.8662      59 -73.7259      60 -74.3913
      61 -73.5799      62 -82.5803      63 -81.7007      64 -82.8619      65 -54.7974
      66 -54.7483      67 -54.7717      68 -54.6869      69 -54.7106      70 -54.8201
      71 -54.7149      72 -54.8445      73 -54.7911      74 -54.6366      75 -54.7372
      76 -55.0241      77 -55.0319      78 -54.4691      79 -54.7207      80 -55.0793
```

Here p = 0.579, and C = 0.050 V with a scatter of 0.055 V, so the correction is 0.219 − 0.5913 × (−0.421)² + 0.5913 × (0.579)² − (0.579)(0.050) − (+1)(−0.030) = +0.313 eV. Charge 0 then relaxes by (−930.6270 + (0.313)) − (−931.5388 + (0.000)) = 1.22 eV. At these atoms the hole is spread widely enough to count as a band's, so the defect's own relaxation energy may be larger than this.

At charge −1, with the atoms of charge 0, VASP ended with these iterations and levels, in eV.

```
       N       E                     dE             d eps       ncg     rms          rms(c)
...
DAV:  11    -0.928013137981E+03   -0.30917E-01   -0.25074E-01  1752   0.214E+00    0.997E-01
DAV:  12    -0.928021169509E+03   -0.80315E-02   -0.62682E-02  1696   0.102E+00    0.523E-01
DAV:  13    -0.928021229644E+03   -0.60135E-04   -0.10707E-02  1680   0.350E-01    0.304E-01
DAV:  14    -0.928020912349E+03    0.31729E-03   -0.83946E-03  1624   0.330E-01    0.161E-01
DAV:  15    -0.928020767255E+03    0.14509E-03   -0.42195E-03  1536   0.186E-01    0.120E-01
DAV:  16    -0.928020674440E+03    0.92815E-04   -0.45692E-04   896   0.744E-02
   1 F= -.92802067E+03 E0= -.92802067E+03  d E =-.441234E-12  mag=     1.0000

  free  energy   TOTEN  =      -928.02067444 eV
  energy  without entropy=     -928.02067444  energy(sigma->0) =     -928.02067444

 spin component 1
 k-point     1 :       0.2300   -0.1880    0.2080
  band No.  band energies     occupation
    299       0.7438      1.00000
    300       0.7964      1.00000
    301       0.8533      1.00000
    302       1.0787      1.00000
    303       1.2150      1.00000
    304       3.7562      1.00000
    305       3.9827      0.00000
    306       4.3290      0.00000
    307       4.6337      0.00000
    308       4.9058      0.00000
    309       5.0888      0.00000
    310       5.2956      0.00000
 spin component 2
 k-point     1 :       0.2300   -0.1880    0.2080
  band No.  band energies     occupation
    298       0.7074      1.00000
    299       0.7468      1.00000
    300       0.8182      1.00000
    301       0.8567      1.00000
    302       1.0952      1.00000
    303       1.2310      1.00000
    304       3.9898      0.00000
    305       4.2143      0.00000
    306       4.3530      0.00000
    307       4.6703      0.00000
    308       4.9457      0.00000
    309       5.1607      0.00000
```

This single point took 5 min of wall time on 16 CPU cores. Its potentials at the atoms were these, and are compared with those of the old charge's relaxed cell. Its atoms are Li 1 to 2, Na 3 to 18, Cl 19 to 58, Cu 59 to 60, Ga 61, Ag 62 to 64 and Cs 65 to 80.

```
       1 -29.4571       2 -29.8088       3 -52.3934       4 -52.3675       5 -52.0602
       6 -52.3178       7 -52.1102       8 -52.4027       9 -52.3997      10 -52.2008
      11 -52.5051      12 -52.1304      13 -52.6765      14 -52.1706      15 -52.5592
      16 -52.5979      17 -52.4041      18 -52.2928      19 -96.7350      20 -97.1907
      21 -97.0608      22 -97.2271      23 -97.0072      24 -96.9423      25 -97.8277
      26 -97.3095      27 -96.6063      28 -96.6216      29 -97.1869      30 -96.8014
      31 -97.6968      32 -96.8832      33 -96.9179      34 -96.6667      35 -96.7153
      36 -96.5956      37 -96.8318      38 -97.1110      39 -96.8540      40 -96.8285
      41 -97.1443      42 -97.4741      43 -96.7528      44 -96.9705      45 -96.3097
      46 -97.1843      47 -96.4101      48 -97.8122      49 -96.6985      50 -96.7279
      51 -97.1728      52 -96.6754      53 -97.0708      54 -98.0368      55 -96.7401
      56 -96.6292      57 -96.9171      58 -97.0876      59 -73.8186      60 -73.3843
      61 -73.8298      62 -80.4179      63 -81.9572      64 -80.9093      65 -54.7487
      66 -54.8561      67 -54.7744      68 -54.9728      69 -55.0927      70 -54.5806
      71 -54.7651      72 -55.0736      73 -54.8174      74 -54.9354      75 -54.8551
      76 -54.5689      77 -54.6451      78 -54.4964      79 -54.9324      80 -54.7038
```

Here p = 0.000, and C = −0.069 V with a scatter of 0.047 V, so the correction is 0.000 − 0.5913 × (0.000)² + 0.5913 × (−1.000)² − (−1.000)(−0.069) − (−1)(0.000) = +0.522 eV. Charge −1 then relaxes by (−928.0207 + (0.522)) − (−929.2083 + (0.219)) = 1.49 eV.

The level is the difference of the two formation energies, 3.78 − (1.23) = 2.56 eV above the valence band. No band shape: the two structures differ by up to 1.0 Å, by a rebuilding or a change of site, so absorption and emission needn't belong to one cycle. A carrier spread out at the other charge's atoms, so the marked energies may be only bounds, with no band shape.

| The carrier comes from or goes to the | Zero-phonon line (eV) | Absorption (eV) | Emission (eV) | Width at 300 K (eV) |
|---|---|---|---|---|
| conduction band | 4.41 − 2.56 = 1.85 | 1.85 + 1.22 = 3.08 ± 0.05 or more | 1.85 − 1.49 = 0.36 ± 0.05 |  |
| valence band | 2.56 | 2.56 + 1.49 = 4.05 ± 0.05 | 2.56 − 1.22 = 1.33 ± 0.05 or less |  |

### The Ag-on-Ga antisite (−1/−2)

Among the native defects, the two relaxed states gave these values.

| State | E_defect − E_perfect (eV) | Far atoms' constant (V) | E_corr (eV) | E_f against the pure elements, at E_F = 0 (eV) |
|---|---|---|---|---|
| Ag-on-Ga antisite at −1 | −6.457 | −0.030 | 0.219 | 3.78 |
| Ag-on-Ga antisite at −2 | −4.212 | −0.064 | 0.868 | 6.68 |

At charge −1, with the atoms of charge −2, VASP ended with these iterations and levels, in eV.

```
       N       E                     dE             d eps       ncg     rms          rms(c)
...
DAV:  13    -0.928560620338E+03   -0.37308E-02   -0.85004E-02  1640   0.136E+00    0.438E-01
DAV:  14    -0.928561614163E+03   -0.99383E-03   -0.40828E-02  1824   0.870E-01    0.387E-01
DAV:  15    -0.928560273893E+03    0.13403E-02   -0.15446E-02  1848   0.506E-01    0.172E-01
DAV:  16    -0.928559913446E+03    0.36045E-03   -0.29666E-03  1408   0.155E-01    0.119E-01
DAV:  17    -0.928559347214E+03    0.56623E-03   -0.21194E-03  1216   0.193E-01    0.544E-02
DAV:  18    -0.928559356274E+03   -0.90599E-05   -0.11965E-03  1128   0.111E-01
   1 F= -.92855936E+03 E0= -.92855933E+03  d E =-.447523E-04  mag=     1.0000

  free  energy   TOTEN  =      -928.55935627 eV
  energy  without entropy=     -928.55931152  energy(sigma->0) =     -928.55933390

 spin component 1
 k-point     1 :       0.2300   -0.1880    0.2080
  band No.  band energies     occupation
    299       0.5079      1.00000
    300       0.5334      1.00000
    301       0.5909      1.00000
    302       0.6881      1.00000
    303       1.0390      1.00000
    304       1.1184      1.00000
    305       3.4711      0.00000
    306       4.3513      0.00000
    307       4.4997      0.00000
    308       4.5297      0.00000
    309       4.6027      0.00000
    310       4.9089      0.00000
 spin component 2
 k-point     1 :       0.2300   -0.1880    0.2080
  band No.  band energies     occupation
    298       0.3872      1.00000
    299       0.5419      1.00000
    300       0.5992      1.00000
    301       0.6928      1.00000
    302       1.0491      1.00000
    303       1.1442      0.99956
    304       1.2383      0.00044
    305       3.6141      0.00000
    306       4.3634      0.00000
    307       4.5671      0.00000
    308       4.7634      0.00000
    309       4.7682      0.00000
```

This single point took 5 min of wall time on 16 CPU cores. Its potentials at the atoms were these, and are compared with those of the old charge's relaxed cell. Its atoms are Li 1 to 2, Na 3 to 18, Cl 19 to 58, Cu 59 to 60, Ga 61, Ag 62 to 64 and Cs 65 to 80.

```
       1 -29.4384       2 -29.4573       3 -52.2797       4 -52.0051       5 -52.6227
       6 -52.0108       7 -52.2307       8 -52.5232       9 -52.1186      10 -51.9988
      11 -52.2897      12 -52.1069      13 -52.4927      14 -52.0974      15 -52.1508
      16 -52.4462      17 -52.4058      18 -52.0035      19 -96.7007      20 -97.0003
      21 -96.8957      22 -97.3056      23 -96.7620      24 -96.8403      25 -97.6300
      26 -97.0679      27 -96.5692      28 -96.9105      29 -96.9691      30 -96.6969
      31 -97.3895      32 -96.7541      33 -96.8385      34 -97.2680      35 -96.4825
      36 -96.3423      37 -96.7778      38 -96.8771      39 -96.6373      40 -96.9633
      41 -96.9242      42 -97.2757      43 -96.5868      44 -96.7874      45 -97.1237
      46 -97.5017      47 -96.5345      48 -97.7370      49 -97.3422      50 -96.6101
      51 -97.7492      52 -96.6420      53 -96.8891      54 -97.7409      55 -96.5495
      56 -96.6907      57 -96.6854      58 -96.9830      59 -73.5162      60 -74.4590
      61 -73.6209      62 -82.0637      63 -81.7319      64 -82.2740      65 -54.7172
      66 -54.7509      67 -54.7831      68 -54.8451      69 -54.8447      70 -54.8951
      71 -54.8143      72 -54.8031      73 -54.8341      74 -54.7873      75 -54.8039
      76 -54.9524      77 -55.1041      78 -54.5329      79 -54.8031      80 -55.0749
```

Here p = 1.157, and C = 0.035 V with a scatter of 0.029 V, so the correction is 0.868 − 0.5913 × (−0.843)² + 0.5913 × (0.157)² − (0.157)(0.035) − (+1)(−0.064) = +0.521 eV. Charge −1 then relaxes by (−928.5593 + (0.521)) − (−929.2083 + (0.219)) = 0.95 eV.

At charge −2, with the atoms of charge −1, VASP ended with these iterations and levels, in eV.

```
       N       E                     dE             d eps       ncg     rms          rms(c)
...
DAV:   5    -0.926247460331E+03    0.31648E-02   -0.38714E-02   856   0.999E-01    0.425E-01
DAV:   6    -0.926245339845E+03    0.21205E-02   -0.49905E-03   736   0.173E-01    0.192E-01
DAV:   7    -0.926243875375E+03    0.14645E-02   -0.38154E-03   800   0.235E-01    0.124E-01
DAV:   8    -0.926243619507E+03    0.25587E-03   -0.74407E-04   464   0.147E-01    0.894E-02
DAV:   9    -0.926243392828E+03    0.22668E-03   -0.97292E-04   624   0.900E-02    0.525E-02
DAV:  10    -0.926243268275E+03    0.12455E-03   -0.24298E-04   376   0.525E-02
   1 F= -.92624327E+03 E0= -.92624327E+03  d E =-.403080E-32

  free  energy   TOTEN  =      -926.24326827 eV
  energy  without entropy=     -926.24326827  energy(sigma->0) =     -926.24326827

 k-point     1 :       0.2300   -0.1880    0.2080
  band No.  band energies     occupation
    299       0.8118      2.00000
    300       0.9052      2.00000
    301       1.0037      2.00000
    302       1.1759      2.00000
    303       1.3593      2.00000
    304       3.2753      2.00000
    305       3.9660      0.00000
    306       4.2438      0.00000
    307       4.5931      0.00000
    308       4.8415      0.00000
    309       5.0105      0.00000
    310       5.2496      0.00000
```

This single point took 4 min of wall time on 16 CPU cores. Its potentials at the atoms were these, and are compared with those of the old charge's relaxed cell. Its atoms are Li 1 to 2, Na 3 to 18, Cl 19 to 58, Cu 59 to 60, Ga 61, Ag 62 to 64 and Cs 65 to 80.

```
       1 -29.6105       2 -29.6759       3 -52.4813       4 -52.3004       5 -52.1001
       6 -52.2641       7 -52.1276       8 -52.3419       9 -52.5066      10 -52.3433
      11 -52.6063      12 -51.9962      13 -52.5876      14 -52.3208      15 -52.5636
      16 -52.7363      17 -52.4735      18 -52.2813      19 -96.8597      20 -97.2846
      21 -97.1132      22 -97.1550      23 -96.8696      24 -97.0392      25 -97.8954
      26 -97.4311      27 -96.7059      28 -96.4298      29 -97.2039      30 -96.7546
      31 -97.7122      32 -96.8543      33 -97.0310      34 -96.5548      35 -96.7311
      36 -96.6951      37 -96.8556      38 -97.2467      39 -96.9396      40 -96.3930
      41 -97.2722      42 -97.6150      43 -96.7896      44 -96.9156      45 -96.2025
      46 -97.1377      47 -96.5172      48 -97.9329      49 -96.3625      50 -96.8714
      51 -96.7545      52 -96.7377      53 -97.0943      54 -98.1388      55 -96.7852
      56 -96.7266      57 -97.0067      58 -97.1381      59 -73.8855      60 -73.3190
      61 -73.9584      62 -79.7178      63 -82.0643      64 -79.8818      65 -54.7864
      66 -54.8685      67 -54.7853      68 -55.1298      69 -55.1813      70 -54.6121
      71 -54.7776      72 -55.1319      73 -54.8903      74 -55.0640      75 -54.8621
      76 -54.2944      77 -54.5730      78 -54.6399      79 -55.1255      80 -54.6356
```

Here p = 0.579, and C = −0.035 V with a scatter of 0.029 V, so the correction is 0.219 − 0.5913 × (−0.421)² + 0.5913 × (−1.421)² − (−1.421)(−0.035) − (−1)(−0.030) = +1.229 eV. Charge −2 then relaxes by (−926.2433 + (1.229)) − (−926.9630 + (0.868)) = 1.08 eV.

The level is the difference of the two formation energies, 6.68 − (3.78) = 2.90 eV above the valence band. Between the two relaxed structures the atoms move by ΔQ = √(Σ m Δr²) = 10.49 amu^½ Å, and the furthest by 0.48 Å. ΔQ counts only the supercell's atoms, so the frequency takes the relaxation energies E′ before any correction, 0.649 eV at charge −1 and 0.720 eV at −2. Taking that one coordinate as harmonic, ħω = ħ√(2E′)/ΔQ is then 7.0 and 7.4 meV. The Huang–Rhys factors, the corrected energies over those, are 135.4 and 146.2. An emission band's width is √(8 ln 2) S_g ħω_g √(coth(ħω_e/2kT)/S_e), where g is the state that it ends in and e the one that it starts from.

| The carrier comes from or goes to the | Zero-phonon line (eV) | Absorption (eV) | Emission (eV) | Width at 300 K (eV) |
|---|---|---|---|---|
| conduction band | 4.41 − 2.90 = 1.51 | 1.51 + 0.95 = 2.46 ± 0.08 | 1.51 − 1.08 = 0.43 ± 0.06 | 0.60 |
| valence band | 2.90 | 2.90 + 1.08 = 3.98 ± 0.06 | 2.90 − 0.95 = 1.95 ± 0.08 | 0.49 |

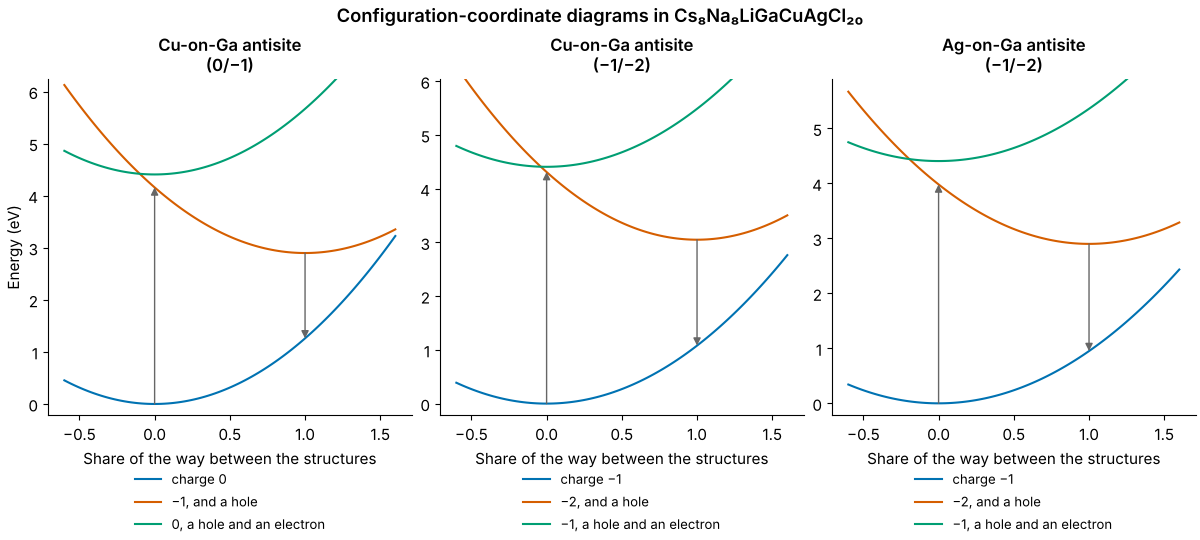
For three transitions that have a band shape, each charge state's energy along the straight line between the two relaxed structures, drawn as a parabola through its two calculated points. The arrow up is absorption of an electron from the valence band into the defect, and any arrow down is emission as a hole is caught. The green curve is the blue one raised by the gap.

### Limits

Only two points fix each parabola, so a large change of structure is described roughly. No transition's strength was calculated, nor the rate at which it would pass without light, so these are where bands would lie and not how bright they would be. An absorption above the gap would be hidden by the crystal's own. The error bars leave out the cell's size and the functional. The Ga vacancy (0/−1) is left out, as one of the two states has partly filled orbitals.
